# Simulated properties of KRb3Ca6Au2F18, polymorph S5

The nominal charges in KRb3Ca6Au2F18 are K +1, Rb +1, Ca +2, Au +1 and F -1. A structure search gave the polymorphs and their orderings their names. “The learned potential” is the interatomic potential of that search. Our DFT code, like VASP, is a plane-wave DFT code. These logs supplement a report on the compound, whose other calculations supply the inputs that aren't derived here.

S5, an ordered state, as relaxed in r²SCAN+rVV10 with no U, in fractional coordinates:
Pm; a 12.163, b 3.547, c 22.552, α 90.0, β 91.5, γ 90.0
K 1b 0.500 0.500 0.438
K 1b 0.520 0.500 0.109
Rb 1b 0.026 0.500 0.941
Rb 1b 0.764 0.500 0.862
Rb 1b 0.031 0.500 0.602
Rb 1b 0.015 0.500 0.432
Rb 1b 0.033 0.500 0.108
Rb 1b 0.778 0.500 0.191
Ca 1b 0.766 0.500 0.708
Ca 1a 0.025 0.000 0.772
Ca 1a 0.496 0.000 0.778
Ca 1b 0.264 0.500 0.855
Ca 1a 0.273 0.000 0.523
Ca 1b 0.278 0.500 0.688
Ca 1b 0.770 0.500 0.347
Ca 1a 0.043 0.000 0.268
Ca 1a 0.523 0.000 0.275
Ca 1b 0.271 0.500 0.355
Ca 1a 0.277 0.000 0.021
Ca 1b 0.288 0.500 0.189
Au 1b 0.749 0.500 0.528
Au 1a 0.539 0.000 0.950
Au 1a 0.570 0.000 0.591
Au 1a 0.759 0.000 0.025
F 1a 0.462 0.000 0.520
F 1a 0.093 0.000 0.516
F 1a 0.397 0.000 0.686
F 1a 0.147 0.000 0.866
F 1b 0.969 0.500 0.828
F 1a 0.160 0.000 0.671
F 1b 0.268 0.500 0.959
F 1a 0.599 0.000 0.868
F 1b 0.954 0.500 0.710
F 1a 0.662 0.000 0.667
F 1b 0.381 0.500 0.775
F 1a 0.811 0.000 0.765
F 1b 0.610 0.500 0.764
F 1a 0.844 0.000 0.951
F 1b 0.811 0.500 0.611
F 1b 0.162 0.500 0.768
F 1b 0.273 0.500 0.585
F 1a 0.378 0.000 0.861
F 1a 0.464 0.000 0.029
F 1a 0.098 0.000 0.026
F 1a 0.402 0.000 0.177
F 1a 0.147 0.000 0.361
F 1a 0.861 0.000 0.388
F 1a 0.170 0.000 0.178
F 1b 0.274 0.500 0.458
F 1b 0.582 0.500 0.338
F 1b 0.940 0.500 0.296
F 1a 0.943 0.000 0.185
F 1b 0.382 0.500 0.276
F 1a 0.725 0.000 0.285
F 1b 0.572 0.500 0.217
F 1b 0.704 0.500 0.443
F 1a 0.683 0.000 0.103
F 1b 0.163 0.500 0.268
F 1b 0.287 0.500 0.086
F 1a 0.385 0.000 0.372
K has 7 or 8 F at 2.48–2.88 Å; Rb has 7 or 8 F at 2.60–3.20 Å; Ca has 6 to 8 F at 2.18–2.61 Å; Au has 2 F at 1.99–2.05 Å.
By those neighbours, the K polyhedra share edges and faces with one another and form chains; the Rb polyhedra share corners, edges and faces with one another and form chains; the Ca polyhedra share corners, edges and faces with one another and form a three-dimensional network; no two Au share an anion. All the bonds between cations and anions together form a three-dimensional network.

A calculation below may use another cell or other axes, or relax the structure again.

## Charges and bonding of KRb3Ca6Au2F18 in polymorph S5

It is one ordered structure, in space group Pm.

Bader's analysis divides space at the surfaces across which the electron density has no gradient, so that each nucleus has a basin. The basins were found in the density of all electrons, rebuilt from the projector-augmented waves, with the weights of Yu and Trinkle in critic2. The smooth valence density was then added up in them, since a grid can't resolve the cusps at the nuclei.

The cell has 60 atoms, and these vectors in Å, which fix the axes x, y and z and all fractional coordinates: a₁ = (0.0000, -3.5466, 0.0000); a₂ = (-12.1632, 0.0000, -0.0072); a₃ = (0.5978, 0.0000, -22.5443). The density is that of r²SCAN+rVV10 in VASP at 600 eV, on a 5×2×1 mesh of k-points, and is tabulated on a grid of 54×180×324 points.

```
       N       E                     dE             d eps       ncg     rms          rms(c)
DAV:   1    -0.762629153933E+03   -0.76263E+03   -0.46855E+01  6512   0.680E+01    0.465E+01
DAV:   2    -0.775171480512E+03   -0.12542E+02   -0.49546E+02  7072   0.455E+01    0.750E+01
DAV:   3    -0.760569165545E+03    0.14602E+02   -0.13234E+02  7072   0.238E+01    0.377E+01
DAV:   4    -0.756958480754E+03    0.36107E+01   -0.79376E+00  6936   0.164E+01    0.292E+01
DAV:   5    -0.756008556520E+03    0.94992E+00   -0.31993E+00  7384   0.117E+01    0.238E+01
DAV:   6    -0.757156480768E+03   -0.11479E+01   -0.72589E+00  7176   0.262E+01    0.230E+01
DAV:   7    -0.756396612995E+03    0.75987E+00   -0.27043E+00  6768   0.743E+00    0.107E+01
DAV:   8    -0.755866567172E+03    0.53005E+00   -0.12781E+00  6928   0.679E+00    0.834E+00
DAV:   9    -0.755870129254E+03   -0.35621E-02   -0.24640E-01  6880   0.253E+00    0.606E+00
DAV:  10    -0.755808794640E+03    0.61335E-01   -0.37557E-02  7056   0.132E+00    0.601E+00
DAV:  11    -0.755701534870E+03    0.10726E+00   -0.51486E-02  7376   0.170E+00    0.424E+00
DAV:  12    -0.755594604073E+03    0.10693E+00   -0.72237E-02  7080   0.231E+00    0.267E+00
DAV:  13    -0.755559634717E+03    0.34969E-01   -0.45201E-02  7080   0.115E+00    0.214E+00
DAV:  14    -0.755531240617E+03    0.28394E-01   -0.11524E-02  6880   0.997E-01    0.144E+00
DAV:  15    -0.755504139615E+03    0.27101E-01   -0.20797E-02  6856   0.132E+00    0.756E-01
DAV:  16    -0.755499034674E+03    0.51049E-02   -0.17398E-02  7096   0.575E-01    0.639E-01
DAV:  17    -0.755496566816E+03    0.24679E-02   -0.21402E-03  7008   0.247E-01    0.588E-01
DAV:  18    -0.755495099174E+03    0.14676E-02   -0.76261E-04  6712   0.127E-01    0.537E-01
DAV:  19    -0.755492847147E+03    0.22520E-02   -0.20242E-04  4504   0.176E-01    0.499E-01
DAV:  20    -0.755483479107E+03    0.93680E-02   -0.71817E-03  6784   0.107E+00    0.300E-01
DAV:  21    -0.755482374950E+03    0.11042E-02   -0.75231E-03  6824   0.422E-01    0.257E-01
DAV:  22    -0.755482444978E+03   -0.70028E-04   -0.13848E-03  6304   0.131E-01    0.252E-01
DAV:  23    -0.755482503550E+03   -0.58572E-04   -0.50160E-05  3792   0.470E-02    0.249E-01
DAV:  24    -0.755482504386E+03   -0.83635E-06   -0.11211E-05  2960   0.218E-02
   1 F= -.75548250E+03 E0= -.75548250E+03  d E =-.867833E-35
```

This is critic2's table, with the atoms in order of atomic number. Volumes are in bohr³, each of 0.14818 Å³. The last column has the valence electrons in each basin, and the columns cp, ncp and mult, which label the sites, aren't used. Nor are Pop and Lap, the sums of the whole density and its Laplacian, which the cusps spoil.

```
* Integrated atomic properties
# Integrable properties 1 to 4
# Id   cp   ncp   Name  Z   mult     Volume            Pop             Lap          electrons
  1    1    1      F    9   --   1.00870154E+02  9.72518733E+00 -3.53946108E-01  7.72530716E+00
  2    2    2      F    9   --   1.12478560E+02  9.87282071E+00  3.89785324E-01  7.85490232E+00
  3    3    3      F    9   --   1.14175839E+02  9.79235351E+00 -1.61353346E-01  7.84288253E+00
  4    4    4      F    9   --   9.96204221E+01  9.81483755E+00  5.28417290E-02  7.85032555E+00
  5    5    5      F    9   --   9.92923834E+01  9.79528614E+00 -8.52724017E-01  7.84697920E+00
  6    6    6      F    9   --   1.03213236E+02  9.83584762E+00  1.04032747E-01  7.85329632E+00
  7    7    7      F    9   --   1.07473565E+02  9.84136139E+00 -3.05527686E-01  7.84414009E+00
  8    8    8      F    9   --   9.33872599E+01  9.84530566E+00 -1.99776800E-01  7.70182947E+00
  9    9    9      F    9   --   1.03388442E+02  9.89594584E+00  4.63215816E-01  7.84695914E+00
  10   10   10     F    9   --   9.51485201E+01  9.77418602E+00 -9.90702320E-02  7.71441001E+00
  11   11   11     F    9   --   8.99213231E+01  9.84917789E+00 -9.91900040E-02  7.83526263E+00
  12   12   12     F    9   --   9.84700073E+01  1.01417410E+01 -1.20828839E-01  7.84173483E+00
  13   13   13     F    9   --   1.03651416E+02  9.79788750E+00  6.54108337E-02  7.83960099E+00
  14   14   14     F    9   --   1.00647401E+02  9.96223931E+00 -3.68064815E-02  7.69636981E+00
  15   15   15     F    9   --   1.02889135E+02  1.00283177E+01 -1.59704484E-02  7.69841409E+00
  16   16   16     F    9   --   9.59663251E+01  9.91787507E+00 -8.69089158E-02  7.84397177E+00
  17   17   17     F    9   --   1.09268715E+02  9.82800448E+00 -6.41935710E-01  7.84130099E+00
  18   18   18     F    9   --   1.00875464E+02  1.02560592E+01  1.32971608E-01  7.83354561E+00
  19   19   19     F    9   --   9.62593107E+01  9.65491112E+00 -3.36285297E-01  7.71586064E+00
  20   20   20     F    9   --   1.06875386E+02  9.84198780E+00  2.82085479E-01  7.85365713E+00
  21   21   21     F    9   --   9.96388394E+01  9.79642779E+00 -1.03370449E-01  7.84532184E+00
  22   22   22     F    9   --   1.04467492E+02  9.85593560E+00 -5.56970826E-02  7.85279865E+00
  23   23   23     F    9   --   1.07822964E+02  9.86659885E+00 -1.92252598E-02  7.84848185E+00
  24   24   24     F    9   --   9.89164283E+01  9.79271294E+00  1.82826209E-01  7.84941863E+00
  25   25   25     F    9   --   1.04275903E+02  9.80278002E+00 -2.89241561E-01  7.84665448E+00
  26   26   26     F    9   --   1.01449923E+02  9.81242229E+00 -1.12751830E-02  7.84365868E+00
  27   27   27     F    9   --   1.03714165E+02  9.91727254E+00 -3.12359653E-01  7.84505648E+00
  28   28   28     F    9   --   1.04452933E+02  1.00087332E+01 -8.56696451E-01  7.85442603E+00
  29   29   29     F    9   --   9.46157716E+01  9.82275522E+00 -1.88326771E-02  7.83976825E+00
  30   30   30     F    9   --   9.89382389E+01  9.79794824E+00  8.91979559E-01  7.84847427E+00
  31   31   31     F    9   --   9.71902080E+01  9.86157504E+00 -8.72503278E-01  7.84269435E+00
  32   32   32     F    9   --   1.05705605E+02  9.64176862E+00 -1.28004645E+00  7.69187960E+00
  33   33   33     F    9   --   1.00156075E+02  9.74999985E+00 -2.40523663E-02  7.69187860E+00
  34   34   34     F    9   --   9.34345358E+01  9.87974056E+00 -2.11493708E-01  7.84202186E+00
  35   35   35     F    9   --   1.04117521E+02  9.82925201E+00  1.77968378E-01  7.84615763E+00
  36   36   36     F    9   --   1.01343231E+02  9.84547556E+00  1.21610334E-01  7.84570620E+00
  37   37   37     K    19  --   1.22106901E+02  2.29897856E+01  2.30091492E-02  8.12047185E+00
  38   38   38     K    19  --   1.18789739E+02  1.77181213E+01 -6.58859678E-01  8.11534373E+00
  39   39   39     Ca   20  --   7.70297658E+01  1.82872356E+01  4.78738980E-01  8.32519854E+00
  40   40   40     Ca   20  --   7.98758770E+01  1.82934824E+01  1.10394616E-02  8.30295436E+00
  41   41   41     Ca   20  --   7.89713685E+01  2.05839728E+01 -2.35329911E-01  8.31398578E+00
  42   42   42     Ca   20  --   7.65930800E+01  1.83058022E+01  9.76429137E-02  8.33149047E+00
  43   43   43     Ca   20  --   8.07870916E+01  1.82984783E+01 -3.45954218E-03  8.32656975E+00
  44   44   44     Ca   20  --   7.76492948E+01  2.20486877E+01  4.79924448E-01  8.32749711E+00
  45   45   45     Ca   20  --   7.79312009E+01  1.76647687E+01  1.79947977E-01  8.32693211E+00
  46   46   46     Ca   20  --   7.93990679E+01  1.85712859E+01 -3.05221562E-02  8.32644661E+00
  47   47   47     Ca   20  --   7.86550112E+01  2.19284750E+01 -8.71665829E-01  8.30727870E+00
  48   48   48     Ca   20  --   7.68804951E+01  2.09166147E+01 -2.18131134E-01  8.33387489E+00
  49   49   49     Ca   20  --   8.03030620E+01  1.91167503E+01 -3.54012148E-01  8.32950258E+00
  50   50   50     Ca   20  --   7.61618220E+01  1.87569551E+01  7.98055920E-02  8.33593313E+00
  51   51   51     Rb   37  --   1.55208396E+02  3.56648186E+01  8.15150918E-01  8.11084987E+00
  52   52   52     Rb   37  --   1.51440071E+02  3.45319083E+01 -2.72104006E-02  8.10649534E+00
  53   53   53     Rb   37  --   1.64396588E+02  3.53707657E+01  4.55514370E-01  8.11357536E+00
  54   54   54     Rb   37  --   1.63597302E+02  3.68303566E+01  3.68573912E-01  8.11276254E+00
  55   55   55     Rb   37  --   1.65718416E+02  8.51670270E+01  1.13779841E+00  8.11898095E+00
  56   56   56     Rb   37  --   1.54267685E+02  4.36058631E+01  6.48996905E-01  8.11255002E+00
  57   57   57     Au   79  --   1.96875622E+02  8.47085560E+01  9.19634081E-01  1.84889642E+01
  58   58   58     Au   79  --   1.85829070E+02  8.53960130E+01  6.81910149E-01  1.84499512E+01
  59   59   59     Au   79  --   1.81558815E+02  7.26452780E+01  1.82022049E-01  1.84352032E+01
  60   60   60     Au   79  --   2.08902828E+02  7.69892290E+01  3.39871477E-01  1.85120742E+01
------------------------------------------------------------------------------------------------
  Sum                            6.56304127E+03  1.21914296E+03  1.02625464E-10  5.20000034E+02
```

critic2 took 9.9 s, reading the grids included, with 16 threads (AMD EPYC).

The basins hold 520.000 of the cell's 520 valence electrons, and fill 972.54 of its 972.54 Å³. An atom's charge is the valence count that the calculation gives it, less the electrons N in its basin. Its radius is that of a sphere of the basin's volume.

| Site | Atoms | Fractional position | Valence | N | Charge (e) | Volume (Å³) | Radius (Å) |
| --- | --- | --- | --- | --- | --- | --- | --- |
| K1 | 1 | 0.500 0.500 0.438 | 9 | 8.120 | +0.880 | 18.09 | 1.63 |
| K2 | 1 | 0.500 0.520 0.109 | 9 | 8.115 | +0.885 | 17.60 | 1.61 |
| Rb1 | 1 | 0.500 0.026 0.941 | 9 | 8.111 | +0.889 | 23.00 | 1.76 |
| Rb2 | 1 | 0.500 0.764 0.862 | 9 | 8.107 | +0.893 | 22.44 | 1.75 |
| Rb3 | 1 | 0.500 0.031 0.602 | 9 | 8.114 | +0.886 | 24.36 | 1.80 |
| Rb4 | 1 | 0.500 0.015 0.432 | 9 | 8.113 | +0.887 | 24.24 | 1.80 |
| Rb5 | 1 | 0.500 0.033 0.108 | 9 | 8.119 | +0.881 | 24.56 | 1.80 |
| Rb6 | 1 | 0.500 0.778 0.191 | 9 | 8.113 | +0.887 | 22.86 | 1.76 |
| Ca1 | 1 | 0.500 0.766 0.708 | 10 | 8.325 | +1.675 | 11.41 | 1.40 |
| Ca2 | 1 | 0.000 0.025 0.772 | 10 | 8.303 | +1.697 | 11.84 | 1.41 |
| Ca3 | 1 | 0.000 0.496 0.778 | 10 | 8.314 | +1.686 | 11.70 | 1.41 |
| Ca4 | 1 | 0.500 0.264 0.855 | 10 | 8.332 | +1.668 | 11.35 | 1.39 |
| Ca5 | 1 | 0.000 0.273 0.523 | 10 | 8.327 | +1.673 | 11.97 | 1.42 |
| Ca6 | 1 | 0.500 0.278 0.688 | 10 | 8.328 | +1.672 | 11.51 | 1.40 |
| Ca7 | 1 | 0.500 0.770 0.347 | 10 | 8.327 | +1.673 | 11.55 | 1.40 |
| Ca8 | 1 | 0.000 0.043 0.268 | 10 | 8.326 | +1.674 | 11.77 | 1.41 |
| Ca9 | 1 | 0.000 0.523 0.275 | 10 | 8.307 | +1.693 | 11.66 | 1.41 |
| Ca10 | 1 | 0.500 0.271 0.355 | 10 | 8.334 | +1.666 | 11.39 | 1.40 |
| Ca11 | 1 | 0.000 0.277 0.021 | 10 | 8.329 | +1.671 | 11.90 | 1.42 |
| Ca12 | 1 | 0.500 0.288 0.189 | 10 | 8.336 | +1.664 | 11.29 | 1.39 |
| Au1 | 1 | 0.500 0.749 0.528 | 19 | 18.489 | +0.511 | 29.17 | 1.91 |
| Au2 | 1 | 0.000 0.539 0.950 | 19 | 18.450 | +0.550 | 27.54 | 1.87 |
| Au3 | 1 | 0.000 0.570 0.591 | 19 | 18.435 | +0.565 | 26.90 | 1.86 |
| Au4 | 1 | 0.000 0.759 0.025 | 19 | 18.512 | +0.488 | 30.96 | 1.95 |
| F1 | 1 | 0.000 0.462 0.520 | 7 | 7.725 | -0.725 | 14.95 | 1.53 |
| F2 | 1 | 0.000 0.093 0.516 | 7 | 7.855 | -0.855 | 16.67 | 1.58 |
| F3 | 1 | 0.000 0.397 0.686 | 7 | 7.843 | -0.843 | 16.92 | 1.59 |
| F4 | 1 | 0.000 0.147 0.866 | 7 | 7.850 | -0.850 | 14.76 | 1.52 |
| F5 | 1 | 0.500 0.969 0.828 | 7 | 7.847 | -0.847 | 14.71 | 1.52 |
| F6 | 1 | 0.000 0.160 0.671 | 7 | 7.853 | -0.853 | 15.29 | 1.54 |
| F7 | 1 | 0.500 0.268 0.959 | 7 | 7.844 | -0.844 | 15.93 | 1.56 |
| F8 | 1 | 0.000 0.599 0.868 | 7 | 7.702 | -0.702 | 13.84 | 1.49 |
| F9 | 1 | 0.500 0.954 0.710 | 7 | 7.847 | -0.847 | 15.32 | 1.54 |
| F10 | 1 | 0.000 0.662 0.667 | 7 | 7.714 | -0.714 | 14.10 | 1.50 |
| F11 | 1 | 0.500 0.381 0.775 | 7 | 7.835 | -0.835 | 13.32 | 1.47 |
| F12 | 1 | 0.000 0.811 0.765 | 7 | 7.842 | -0.842 | 14.59 | 1.52 |
| F13 | 1 | 0.500 0.610 0.764 | 7 | 7.840 | -0.840 | 15.36 | 1.54 |
| F14 | 1 | 0.000 0.844 0.951 | 7 | 7.696 | -0.696 | 14.91 | 1.53 |
| F15 | 1 | 0.500 0.811 0.611 | 7 | 7.698 | -0.698 | 15.25 | 1.54 |
| F16 | 1 | 0.500 0.162 0.768 | 7 | 7.844 | -0.844 | 14.22 | 1.50 |
| F17 | 1 | 0.500 0.273 0.585 | 7 | 7.841 | -0.841 | 16.19 | 1.57 |
| F18 | 1 | 0.000 0.378 0.861 | 7 | 7.833 | -0.833 | 14.95 | 1.53 |
| F19 | 1 | 0.000 0.464 0.029 | 7 | 7.716 | -0.716 | 14.26 | 1.50 |
| F20 | 1 | 0.000 0.098 0.026 | 7 | 7.854 | -0.854 | 15.84 | 1.56 |
| F21 | 1 | 0.000 0.402 0.177 | 7 | 7.845 | -0.845 | 14.76 | 1.52 |
| F22 | 1 | 0.000 0.147 0.361 | 7 | 7.853 | -0.853 | 15.48 | 1.55 |
| F23 | 1 | 0.000 0.861 0.388 | 7 | 7.848 | -0.848 | 15.98 | 1.56 |
| F24 | 1 | 0.000 0.170 0.178 | 7 | 7.849 | -0.849 | 14.66 | 1.52 |
| F25 | 1 | 0.500 0.274 0.458 | 7 | 7.847 | -0.847 | 15.45 | 1.55 |
| F26 | 1 | 0.500 0.582 0.338 | 7 | 7.844 | -0.844 | 15.03 | 1.53 |
| F27 | 1 | 0.500 0.940 0.296 | 7 | 7.845 | -0.845 | 15.37 | 1.54 |
| F28 | 1 | 0.000 0.943 0.185 | 7 | 7.854 | -0.854 | 15.48 | 1.55 |
| F29 | 1 | 0.500 0.382 0.276 | 7 | 7.840 | -0.840 | 14.02 | 1.50 |
| F30 | 1 | 0.000 0.725 0.285 | 7 | 7.848 | -0.848 | 14.66 | 1.52 |
| F31 | 1 | 0.500 0.572 0.217 | 7 | 7.843 | -0.843 | 14.40 | 1.51 |
| F32 | 1 | 0.500 0.704 0.443 | 7 | 7.692 | -0.692 | 15.66 | 1.55 |
| F33 | 1 | 0.000 0.683 0.103 | 7 | 7.692 | -0.692 | 14.84 | 1.52 |
| F34 | 1 | 0.500 0.163 0.268 | 7 | 7.842 | -0.842 | 13.85 | 1.49 |
| F35 | 1 | 0.500 0.287 0.086 | 7 | 7.846 | -0.846 | 15.43 | 1.54 |
| F36 | 1 | 0.000 0.385 0.372 | 7 | 7.846 | -0.846 | 15.02 | 1.53 |

For an error bar the charges were found again in r²SCAN with lighter settings: 500 eV, a 3×1×1 mesh, a grid of 48×144×270 points and no rVV10.

```
* Integrated atomic properties
# Integrable properties 1 to 4
# Id   cp   ncp   Name  Z   mult     Volume            Pop             Lap          electrons
  1    1    1      F    9   --   1.00078414E+02  9.60330093E+00  9.16295860E-02  7.72398696E+00
  2    2    2      F    9   --   1.11876831E+02  9.72641212E+00 -6.48250014E-02  7.85195403E+00
  3    3    3      F    9   --   1.13789219E+02  9.91139403E+00 -1.02561145E-01  7.84235073E+00
  4    4    4      F    9   --   9.95212443E+01  1.02803044E+01 -2.40239847E-01  7.84965449E+00
  5    5    5      F    9   --   9.90345749E+01  9.73863176E+00 -1.54743250E+00  7.84685481E+00
  6    6    6      F    9   --   1.03170251E+02  1.01977720E+01  1.43061617E-01  7.85341901E+00
  7    7    7      F    9   --   1.07448503E+02  9.80321883E+00  5.97461082E-01  7.84416242E+00
  8    8    8      F    9   --   9.27709024E+01  9.68760132E+00 -1.84650341E-01  7.70000522E+00
  9    9    9      F    9   --   1.02913612E+02  9.82390813E+00 -3.69952987E-02  7.84610384E+00
  10   10   10     F    9   --   9.53104861E+01  9.69572645E+00 -1.61807016E-01  7.71375762E+00
  11   11   11     F    9   --   8.97188800E+01  1.00006242E+01 -1.38301890E-01  7.83506398E+00
  12   12   12     F    9   --   9.84084801E+01  9.78384293E+00 -3.50262833E-02  7.84147371E+00
  13   13   13     F    9   --   1.03382152E+02  9.90250152E+00 -1.05358457E-01  7.83868929E+00
  14   14   14     F    9   --   1.00019606E+02  9.58564317E+00  5.14433271E-02  7.69555330E+00
  15   15   15     F    9   --   1.01973843E+02  9.88701654E+00 -6.81188962E-01  7.69493377E+00
  16   16   16     F    9   --   9.54731914E+01  9.80363450E+00 -7.47718950E-02  7.84246948E+00
  17   17   17     F    9   --   1.09018091E+02  9.86016327E+00  2.96060498E-01  7.84165826E+00
  18   18   18     F    9   --   1.00461994E+02  9.70962857E+00 -2.14816233E-01  7.83197113E+00
  19   19   19     F    9   --   9.55500710E+01  1.01103042E+01 -2.61744894E-01  7.71416845E+00
  20   20   20     F    9   --   1.06475036E+02  1.02269608E+01 -9.55248162E-01  7.85284604E+00
  21   21   21     F    9   --   9.95684669E+01  1.02265319E+01 -2.76937059E-01  7.84477375E+00
  22   22   22     F    9   --   1.04425846E+02  9.87768826E+00 -1.00215799E-02  7.85077560E+00
  23   23   23     F    9   --   1.07584448E+02  9.93992707E+00 -6.69735398E-02  7.84709334E+00
  24   24   24     F    9   --   9.87648010E+01  9.83990007E+00  1.20976350E-01  7.84919811E+00
  25   25   25     F    9   --   1.03953072E+02  9.72664608E+00 -7.03799371E-02  7.84549088E+00
  26   26   26     F    9   --   1.01195180E+02  9.95213698E+00 -1.58765192E-01  7.84179702E+00
  27   27   27     F    9   --   1.03291215E+02  9.84395801E+00 -2.12928758E-01  7.84341688E+00
  28   28   28     F    9   --   1.03945617E+02  1.02138270E+01 -3.47426501E-01  7.85345844E+00
  29   29   29     F    9   --   9.39949537E+01  9.88825394E+00 -1.78198073E-01  7.83724101E+00
  30   30   30     F    9   --   9.88323810E+01  9.87955070E+00 -1.07894075E-01  7.84673969E+00
  31   31   31     F    9   --   9.68963301E+01  9.77325534E+00  6.86309510E-02  7.84178297E+00
  32   32   32     F    9   --   1.04917087E+02  9.62092272E+00 -1.90404237E+00  7.68926389E+00
  33   33   33     F    9   --   9.98119909E+01  9.63981810E+00  1.60113028E-02  7.69275031E+00
  34   34   34     F    9   --   9.31794641E+01  9.72066862E+00  3.04090481E-03  7.84089492E+00
  35   35   35     F    9   --   1.03843850E+02  9.95689944E+00 -1.79777887E-01  7.84613995E+00
  36   36   36     F    9   --   1.01353032E+02  9.72120584E+00 -2.29737809E-02  7.84468683E+00
  37   37   37     K    19  --   1.22530320E+02  1.82123004E+01  5.50711807E-01  8.12168112E+00
  38   38   38     K    19  --   1.19562738E+02  1.78478703E+01  5.27841320E-01  8.11862323E+00
  39   39   39     Ca   20  --   7.74371486E+01  1.87111940E+01  9.21349558E-01  8.32533127E+00
  40   40   40     Ca   20  --   8.09613325E+01  1.74274619E+01  2.05938361E-01  8.30780060E+00
  41   41   41     Ca   20  --   7.92585076E+01  1.85731927E+01  1.51181768E-01  8.31360153E+00
  42   42   42     Ca   20  --   7.70418276E+01  2.16701161E+01  1.78259426E-01  8.33144926E+00
  43   43   43     Ca   20  --   8.12873790E+01  1.81771376E+01 -2.59035714E-01  8.32646420E+00
  44   44   44     Ca   20  --   7.81594453E+01  1.97056537E+01 -5.48103756E-01  8.32744993E+00
  45   45   45     Ca   20  --   7.82072545E+01  1.90152057E+01 -2.63926443E-01  8.32655082E+00
  46   46   46     Ca   20  --   7.98430886E+01  1.88225812E+01  1.83895216E-01  8.32679106E+00
  47   47   47     Ca   20  --   7.97125705E+01  1.86623094E+01  3.15038333E-01  8.31107200E+00
  48   48   48     Ca   20  --   7.72813243E+01  2.00729159E+01  3.01125102E-01  8.33363790E+00
  49   49   49     Ca   20  --   8.07590356E+01  1.82568753E+01  8.14132241E-02  8.32844882E+00
  50   50   50     Ca   20  --   7.65204116E+01  1.80538774E+01 -6.45449444E-02  8.33571796E+00
  51   51   51     Rb   37  --   1.55352968E+02  3.67450991E+01 -6.32596826E-02  8.11317831E+00
  52   52   52     Rb   37  --   1.52243961E+02  5.59873519E+01 -1.27885340E+00  8.11052919E+00
  53   53   53     Rb   37  --   1.64591234E+02  3.43901802E+01  9.57351665E-01  8.11470995E+00
  54   54   54     Rb   37  --   1.63585851E+02  3.69906274E+01 -2.34301269E-01  8.11045636E+00
  55   55   55     Rb   37  --   1.66249970E+02  3.73137773E+01  2.47367535E-01  8.12234023E+00
  56   56   56     Rb   37  --   1.54710494E+02  3.46801670E+01  7.68615141E-02  8.11573411E+00
  57   57   57     Au   79  --   1.97539814E+02  8.11874813E+01  2.66001384E+00  1.84897704E+01
  58   58   58     Au   79  --   1.85939206E+02  7.13237123E+01  6.95271487E-01  1.84499172E+01
  59   59   59     Au   79  --   1.81817925E+02  7.48305797E+01  1.43143224E-01  1.84354630E+01
  60   60   60     Au   79  --   2.09441210E+02  8.16176711E+01  1.08055170E+00  1.85244699E+01
  61    --   --    ??   --  --   5.37786060E-01  1.17280885E-03  2.46037051E-01  1.17692233E-03
  62    --   --    ??   --  --   5.15347958E-01  1.08257967E-03  1.41644139E-01  1.08419792E-03
------------------------------------------------------------------------------------------------
  Sum                            6.56304127E+03  1.16343737E+03 -1.61705649E-11  5.20000030E+02
```

critic2 took 5.0 s, reading the grids included, with 16 threads (AMD EPYC).

Then they were found with those settings in the hybrid HSE06.

```
       N       E                     dE             d eps       ncg     rms          rms(c)
DAV:   1    -0.435790111971E+03   -0.43579E+03   -0.66990E+00  1552   0.137E+01    0.138E+01
DAV:   2    -0.435900079490E+03   -0.10997E+00   -0.72079E-01  2000   0.427E+00    0.122E+01
DAV:   3    -0.435900547157E+03   -0.46767E-03   -0.75191E-02  1912   0.109E+00    0.981E+00
DAV:   4    -0.435895835254E+03    0.47119E-02   -0.22300E-02  1184   0.513E-01    0.747E+00
DAV:   5    -0.435894248018E+03    0.15872E-02   -0.12458E-02   960   0.377E-01    0.574E+00
DAV:   6    -0.435893689150E+03    0.55887E-03   -0.59408E-03   816   0.344E-01    0.441E+00
DAV:   7    -0.435893448161E+03    0.24099E-03   -0.40671E-03   808   0.314E-01    0.336E+00
DAV:   8    -0.435893268178E+03    0.17998E-03   -0.18284E-03   688   0.300E-01    0.258E+00
DAV:   9    -0.435893147411E+03    0.12077E-03   -0.12387E-03   592   0.253E-01    0.194E+00
DAV:  10    -0.435893093018E+03    0.54393E-04   -0.10600E-03   600   0.257E-01    0.147E+00
DAV:  11    -0.435893067725E+03    0.25294E-04   -0.84226E-04   592   0.213E-01    0.108E+00
DAV:  12    -0.435893053880E+03    0.13845E-04   -0.67590E-04   592   0.218E-01    0.827E-01
DAV:  13    -0.435893047051E+03    0.68282E-05   -0.57919E-04   592   0.175E-01    0.615E-01
DAV:  14    -0.435893041354E+03    0.56971E-05   -0.46105E-04   592   0.181E-01
   1 F= -.43589304E+03 E0= -.43589304E+03  d E =-.120197E-87
```

```
* Integrated atomic properties
# Integrable properties 1 to 4
# Id   cp   ncp   Name  Z   mult     Volume            Pop             Lap          electrons
  1    1    1      F    9   --   1.00494266E+02  9.61633921E+00  6.80103585E-02  7.73549294E+00
  2    2    2      F    9   --   1.12156327E+02  9.73494683E+00 -3.32121931E-02  7.86248071E+00
  3    3    3      F    9   --   1.14252476E+02  9.92268304E+00 -1.00928674E-01  7.85290112E+00
  4    4    4      F    9   --   9.96219439E+01  1.02892395E+01 -2.24587482E-01  7.85780283E+00
  5    5    5      F    9   --   9.90877276E+01  9.74831872E+00 -1.59624947E+00  7.85439932E+00
  6    6    6      F    9   --   1.03267155E+02  1.02066521E+01  1.34898501E-01  7.86161163E+00
  7    7    7      F    9   --   1.07767576E+02  9.81244146E+00  5.55742571E-01  7.85387411E+00
  8    8    8      F    9   --   9.32292370E+01  9.70253798E+00 -1.28587251E-01  7.71491005E+00
  9    9    9      F    9   --   1.02986372E+02  9.83346197E+00 -3.96280267E-02  7.85390850E+00
  10   10   10     F    9   --   9.56518786E+01  9.71048304E+00 -1.79426958E-01  7.72703509E+00
  11   11   11     F    9   --   8.98225039E+01  1.00097292E+01 -1.45604921E-01  7.84427869E+00
  12   12   12     F    9   --   9.84884662E+01  9.79415216E+00 -3.13937432E-02  7.84986292E+00
  13   13   13     F    9   --   1.03504747E+02  9.91181967E+00 -8.60505683E-02  7.84725508E+00
  14   14   14     F    9   --   1.00485761E+02  9.60100234E+00  1.05283228E-01  7.70978008E+00
  15   15   15     F    9   --   1.02477349E+02  9.90241411E+00 -7.01931227E-01  7.70902461E+00
  16   16   16     F    9   --   9.56755025E+01  9.81323583E+00 -7.69455363E-02  7.85095614E+00
  17   17   17     F    9   --   1.09324520E+02  9.86948499E+00  2.66118681E-01  7.85104780E+00
  18   18   18     F    9   --   1.00824590E+02  9.72138172E+00 -2.82128927E-01  7.84424919E+00
  19   19   19     F    9   --   9.59858497E+01  1.01235882E+01 -2.63328406E-01  7.72734547E+00
  20   20   20     F    9   --   1.06552787E+02  1.02358378E+01 -8.92874918E-01  7.86070651E+00
  21   21   21     F    9   --   9.96628535E+01  1.02355453E+01 -2.65173793E-01  7.85355533E+00
  22   22   22     F    9   --   1.04629995E+02  9.88524914E+00 -9.19943960E-03  7.86196030E+00
  23   23   23     F    9   --   1.07786510E+02  9.94883357E+00 -5.47551732E-02  7.85849788E+00
  24   24   24     F    9   --   9.89168161E+01  9.84901364E+00  1.22989757E-01  7.85754318E+00
  25   25   25     F    9   --   1.04123859E+02  9.73469015E+00 -8.92582221E-02  7.85560098E+00
  26   26   26     F    9   --   1.01310389E+02  9.96108143E+00 -1.67924005E-01  7.85215161E+00
  27   27   27     F    9   --   1.03489376E+02  9.85264677E+00 -2.10788166E-01  7.85387275E+00
  28   28   28     F    9   --   1.04049105E+02  1.02228193E+01 -3.50301711E-01  7.86154090E+00
  29   29   29     F    9   --   9.42372890E+01  9.89737916E+00 -1.87514952E-01  7.84793916E+00
  30   30   30     F    9   --   9.89665702E+01  9.88845739E+00 -1.06412578E-01  7.85669327E+00
  31   31   31     F    9   --   9.70071536E+01  9.78284412E+00  9.07540056E-02  7.85144234E+00
  32   32   32     F    9   --   1.05374930E+02  9.63479150E+00 -1.87260176E+00  7.70237350E+00
  33   33   33     F    9   --   1.00197687E+02  9.65378551E+00  1.70036879E-02  7.70520169E+00
  34   34   34     F    9   --   9.33468158E+01  9.72943917E+00 -8.68993027E-03  7.85070021E+00
  35   35   35     F    9   --   1.03953720E+02  9.96576769E+00 -1.99209079E-01  7.85417933E+00
  36   36   36     F    9   --   1.01490106E+02  9.72996074E+00 -1.84827132E-02  7.85572813E+00
  37   37   37     K    19  --   1.22624031E+02  1.82064928E+01  5.32607702E-01  8.11637242E+00
  38   38   38     K    19  --   1.19564952E+02  1.78422317E+01  5.40996713E-01  8.11233208E+00
  39   39   39     Ca   20  --   7.70723038E+01  1.86926640E+01  1.08685772E+00  8.30579442E+00
  40   40   40     Ca   20  --   8.06449601E+01  1.74093069E+01  2.07093470E-01  8.28862986E+00
  41   41   41     Ca   20  --   7.89223405E+01  1.85551451E+01  1.59593646E-01  8.29575119E+00
  42   42   42     Ca   20  --   7.66909695E+01  2.16513235E+01  2.45956567E-01  8.31277502E+00
  43   43   43     Ca   20  --   8.09262625E+01  1.81576883E+01 -2.52758130E-01  8.30807167E+00
  44   44   44     Ca   20  --   7.77833551E+01  1.96871016E+01 -5.25675984E-01  8.30864188E+00
  45   45   45     Ca   20  --   7.78661289E+01  1.89956289E+01 -2.62165459E-01  8.30838860E+00
  46   46   46     Ca   20  --   7.95174722E+01  1.88029409E+01  1.72179215E-01  8.30830903E+00
  47   47   47     Ca   20  --   7.94004878E+01  1.86433504E+01  3.11848300E-01  8.29323025E+00
  48   48   48     Ca   20  --   7.69513240E+01  2.00527339E+01  3.17100221E-01  8.31571420E+00
  49   49   49     Ca   20  --   8.04028996E+01  1.82376421E+01  6.69595219E-02  8.30939251E+00
  50   50   50     Ca   20  --   7.61759839E+01  1.80347229E+01 -5.50180449E-02  8.31644954E+00
  51   51   51     Rb   37  --   1.55296122E+02  3.67392320E+01 -1.06313304E-01  8.10549032E+00
  52   52   52     Rb   37  --   1.52211378E+02  5.59820467E+01 -1.22834097E+00  8.10309222E+00
  53   53   53     Rb   37  --   1.64738454E+02  3.43840708E+01  9.56420228E-01  8.10884930E+00
  54   54   54     Rb   37  --   1.63887200E+02  3.69835132E+01 -1.98621676E-01  8.10876437E+00
  55   55   55     Rb   37  --   1.66593931E+02  3.73080372E+01  2.83089376E-01  8.11419750E+00
  56   56   56     Rb   37  --   1.54677707E+02  3.46741189E+01 -3.11144365E-02  8.10862282E+00
  57   57   57     Au   79  --   1.96165007E+02  8.11632670E+01  2.55364566E+00  1.84643517E+01
  58   58   58     Au   79  --   1.84877244E+02  7.12998959E+01  7.17334900E-01  1.84275311E+01
  59   59   59     Au   79  --   1.80611663E+02  7.48078278E+01  1.64741766E-01  1.84111929E+01
  60   60   60     Au   79  --   2.08113140E+02  8.15913242E+01  9.11253625E-01  1.84978736E+01
  61    --   --    ??   --  --   5.53843723E-01  1.14975325E-03  2.57388031E-01  1.14990865E-03
  62    --   --    ??   --  --   5.71897948E-01  1.15372085E-03  1.37330376E-01  1.15793525E-03
------------------------------------------------------------------------------------------------
  Sum                            6.56304127E+03  1.16343666E+03 -1.15737420E-11  5.20000030E+02
```

The error bar is the root of the sum of the squares of the two changes in each element's mean. It covers the settings and the choice between these two functionals, and not the choice of how to divide space.

| Element | First run (e) | Lighter settings (e) | HSE06 (e) | ± |
| --- | --- | --- | --- | --- |
| Rb | +0.887 | +0.886 | +0.892 | 0.007 |
| K | +0.882 | +0.880 | +0.886 | 0.006 |
| Ca | +1.676 | +1.675 | +1.694 | 0.019 |
| Au | +0.528 | +0.525 | +0.550 | 0.025 |
| F | -0.814 | -0.813 | -0.824 | 0.010 |

Hirshfeld's rule divides space otherwise. It shares the density at each point among the atoms in proportion to their free, neutral densities, and usually gives smaller charges. Here it was applied to the smooth valence density of the first run.

```
* Integrated atomic properties
# Integrable properties 1 to 4
# Id   cp   ncp   Name  Z   mult     Volume            Pop             Lap          electrons
  1    1    1      F    9   --   6.39684057E+01  9.22860763E+00 -2.08248757E+00  7.22756900E+00
  2    2    2      F    9   --   6.79134531E+01  9.35915794E+00 -2.11145828E+00  7.34119089E+00
  3    3    3      F    9   --   6.43004179E+01  9.21112879E+00 -2.35319911E+00  7.26182950E+00
  4    4    4      F    9   --   6.05803957E+01  9.21352298E+00 -2.47813235E+00  7.24934314E+00
  5    5    5      F    9   --   6.13314695E+01  9.24058410E+00 -2.31656015E+00  7.29227999E+00
  6    6    6      F    9   --   6.19884307E+01  9.24497473E+00 -2.41920650E+00  7.26275974E+00
  7    7    7      F    9   --   6.19747727E+01  9.23590128E+00 -2.48588505E+00  7.23896249E+00
  8    8    8      F    9   --   6.16512457E+01  9.36150729E+00 -2.07202245E+00  7.21705293E+00
  9    9    9      F    9   --   6.07499944E+01  9.30840391E+00 -2.43599930E+00  7.25963345E+00
  10   10   10     F    9   --   5.98624172E+01  9.23973667E+00 -2.26342123E+00  7.17877078E+00
  11   11   11     F    9   --   5.43224161E+01  9.22924587E+00 -2.61243957E+00  7.21579323E+00
  12   12   12     F    9   --   6.02774461E+01  9.54749425E+00 -2.47788558E+00  7.24774319E+00
  13   13   13     F    9   --   6.10704394E+01  9.20861367E+00 -2.44014508E+00  7.25061640E+00
  14   14   14     F    9   --   6.78675140E+01  9.51599239E+00 -1.89132902E+00  7.24917751E+00
  15   15   15     F    9   --   6.48520253E+01  9.55631676E+00 -2.01029760E+00  7.22474097E+00
  16   16   16     F    9   --   5.67905021E+01  9.28472440E+00 -2.63724531E+00  7.21134844E+00
  17   17   17     F    9   --   6.21927836E+01  9.22447605E+00 -2.48577318E+00  7.23816857E+00
  18   18   18     F    9   --   5.98867976E+01  9.67775685E+00 -2.40149174E+00  7.25567396E+00
  19   19   19     F    9   --   6.27145288E+01  9.15790476E+00 -2.08478709E+00  7.21805752E+00
  20   20   20     F    9   --   6.63236685E+01  9.32690298E+00 -2.13060431E+00  7.33836111E+00
  21   21   21     F    9   --   6.05245221E+01  9.19458239E+00 -2.47722048E+00  7.24382011E+00
  22   22   22     F    9   --   6.12958818E+01  9.24442031E+00 -2.51142793E+00  7.24193037E+00
  23   23   23     F    9   --   6.55739173E+01  9.32035458E+00 -2.24278689E+00  7.30231541E+00
  24   24   24     F    9   --   5.99537811E+01  9.19193465E+00 -2.47997372E+00  7.24876886E+00
  25   25   25     F    9   --   6.08417111E+01  9.18619096E+00 -2.53851952E+00  7.23075176E+00
  26   26   26     F    9   --   5.98743170E+01  9.22179998E+00 -2.44404389E+00  7.25346291E+00
  27   27   27     F    9   --   6.07854997E+01  9.30169498E+00 -2.54030325E+00  7.22998080E+00
  28   28   28     F    9   --   6.54434538E+01  9.49731571E+00 -2.12850882E+00  7.34281662E+00
  29   29   29     F    9   --   5.60335423E+01  9.18970838E+00 -2.64136818E+00  7.20727769E+00
  30   30   30     F    9   --   6.00615224E+01  9.19333582E+00 -2.50193906E+00  7.24427533E+00
  31   31   31     F    9   --   6.07034724E+01  9.30710122E+00 -2.31770149E+00  7.28836019E+00
  32   32   32     F    9   --   6.56210839E+01  9.16407909E+00 -2.01039090E+00  7.21258868E+00
  33   33   33     F    9   --   6.75971029E+01  9.30186725E+00 -1.88459651E+00  7.24291220E+00
  34   34   34     F    9   --   5.51558440E+01  9.24133700E+00 -2.67398101E+00  7.20417434E+00
  35   35   35     F    9   --   6.08557615E+01  9.21205614E+00 -2.54251859E+00  7.22917141E+00
  36   36   36     F    9   --   6.11744473E+01  9.25208631E+00 -2.43752943E+00  7.25285481E+00
  37   37   37     K    19  --   1.71598033E+02  2.35522557E+01  2.36984057E+00  8.68163339E+00
  38   38   38     K    19  --   1.67574560E+02  1.83041479E+01  2.48022915E+00  8.69861169E+00
  39   39   39     Ca   20  --   1.73847544E+02  1.95965645E+01  5.43632076E+00  9.63181904E+00
  40   40   40     Ca   20  --   1.64460898E+02  1.95755023E+01  5.25020046E+00  9.58278186E+00
  41   41   41     Ca   20  --   1.74483300E+02  2.18518787E+01  5.25137451E+00  9.58004970E+00
  42   42   42     Ca   20  --   1.64261021E+02  1.95835042E+01  5.21296948E+00  9.60696736E+00
  43   43   43     Ca   20  --   1.82328196E+02  1.95547796E+01  5.04917247E+00  9.58035093E+00
  44   44   44     Ca   20  --   1.71699637E+02  2.33174727E+01  5.11804407E+00  9.59433957E+00
  45   45   45     Ca   20  --   1.74000329E+02  1.89566229E+01  5.26258240E+00  9.61561094E+00
  46   46   46     Ca   20  --   1.65730072E+02  1.98204929E+01  5.02828573E+00  9.57305139E+00
  47   47   47     Ca   20  --   1.60694030E+02  2.32104459E+01  5.26174497E+00  9.58759390E+00
  48   48   48     Ca   20  --   1.59825738E+02  2.21738114E+01  5.10732261E+00  9.58882363E+00
  49   49   49     Ca   20  --   1.78465693E+02  2.03803366E+01  5.04687247E+00  9.59037268E+00
  50   50   50     Ca   20  --   1.57685861E+02  2.00227536E+01  5.16202835E+00  9.59989960E+00
  51   51   51     Rb   37  --   2.00536478E+02  3.61923204E+01  2.35164311E+00  8.64005482E+00
  52   52   52     Rb   37  --   1.98112390E+02  3.51068067E+01  2.57923116E+00  8.68187550E+00
  53   53   53     Rb   37  --   2.13655755E+02  3.58803669E+01  2.27712041E+00  8.62554067E+00
  54   54   54     Rb   37  --   2.10295886E+02  3.73230169E+01  2.17315415E+00  8.60806091E+00
  55   55   55     Rb   37  --   2.08701013E+02  8.56658652E+01  2.15443361E+00  8.61964095E+00
  56   56   56     Rb   37  --   1.99074340E+02  4.41345011E+01  2.38148363E+00  8.64378552E+00
  57   57   57     Au   79  --   1.87857746E+02  8.49236057E+01  9.62237617E-01  1.87088664E+01
  58   58   58     Au   79  --   1.81693952E+02  8.55976557E+01  9.08489702E-01  1.86570537E+01
  59   59   59     Au   79  --   1.81117032E+02  7.28708088E+01  9.79152261E-01  1.86646773E+01
  60   60   60     Au   79  --   1.93226778E+02  7.71546275E+01  7.59246543E-01  1.86840383E+01
------------------------------------------------------------------------------------------------
  Sum                            6.56304127E+03  1.21914296E+03 -5.65958391E-11  5.20000034E+02
```

critic2 took 28.7 s, reading the grids included, with 16 threads (AMD EPYC).

| Element | Valence | Mean N | Hirshfeld charge (e) | Bader charge (e) |
| --- | --- | --- | --- | --- |
| Rb | 9 | 8.636 | +0.363 | +0.887 |
| K | 9 | 8.690 | +0.310 | +0.882 |
| Ca | 10 | 9.594 | +0.406 | +1.676 |
| Au | 19 | 18.679 | +0.321 | +0.528 |
| F | 7 | 7.249 | -0.249 | -0.814 |

The nominal charges are oxidation states that were assumed with the composition, and not calculated, so they need not be this structure's. Against them the mean Bader charges are Rb +0.89 for +1 (89%), K +0.88 for +1 (88%), Ca +1.68 for +2 (84%), Au +0.53 for +1 (53%) and F -0.81 for -1 (81%).

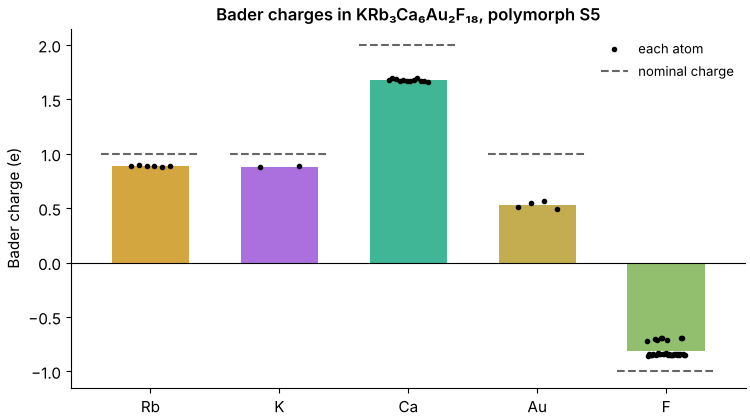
The Bader charge of each atom (dots) and each element's mean (bars), with the assumed nominal charges (dashed).

Neighbours are pairs with no third atom in the sphere that they span, and within 1.2 times either atom's nearest distance, with each distance scaled by the two covalent radii. A contact with under a fifth of the density of the densest one between the same elements is left out, as is one whose line dips twice. Along each pair's straight line the density of all electrons was interpolated, and its least value found. That lies close to the bond critical point of an unbent bond. It is low where closed shells touch, and higher where electrons are shared. Its place divides the distance into two radii.

| Pair | Distance (Å) | In the cell | Least density (e/Å³) | First radius (Å) | Second radius (Å) |
| --- | --- | --- | --- | --- | --- |
| Au1–F32 | 1.988 | 1 | 0.783 | 1.05 | 0.93 |
| Au1–F15 | 1.995 | 1 | 0.767 | 1.06 | 0.94 |
| Au4–F14 | 1.996 | 1 | 0.773 | 1.06 | 0.94 |
| Au4–F33 | 1.998 | 1 | 0.770 | 1.06 | 0.94 |
| Au2–F8 | 2.009 | 1 | 0.746 | 1.06 | 0.94 |
| Au2–F19 | 2.026 | 1 | 0.708 | 1.07 | 0.95 |
| Au3–F10 | 2.034 | 1 | 0.695 | 1.08 | 0.96 |
| Au3–F1 | 2.047 | 1 | 0.671 | 1.08 | 0.96 |
| Ca11–F20 | 2.176 | 1 | 0.360 | 1.11 | 1.07 |
| Ca5–F2 | 2.183 | 1 | 0.354 | 1.11 | 1.07 |
| Ca8–F28 | 2.200 | 1 | 0.338 | 1.12 | 1.08 |
| Ca5–F17 | 2.248 | 2 | 0.296 | 1.15 | 1.10 |
| Ca10–F29 | 2.248 | 1 | 0.295 | 1.15 | 1.10 |
| Ca1–F12 | 2.250 | 2 | 0.296 | 1.15 | 1.10 |
| Ca4–F18 | 2.251 | 2 | 0.294 | 1.15 | 1.10 |
| Ca12–F29 | 2.253 | 1 | 0.291 | 1.15 | 1.10 |
| Ca3–F11 | 2.257 | 2 | 0.286 | 1.15 | 1.11 |
| Ca11–F7 | 2.261 | 2 | 0.286 | 1.15 | 1.11 |
| Ca1–F15 | 2.262 | 1 | 0.269 | 1.15 | 1.11 |
| Ca12–F21 | 2.272 | 2 | 0.281 | 1.16 | 1.11 |
| Ca7–F23 | 2.273 | 2 | 0.280 | 1.16 | 1.11 |
| Ca8–F27 | 2.274 | 2 | 0.277 | 1.16 | 1.11 |
| Ca10–F36 | 2.276 | 2 | 0.277 | 1.16 | 1.12 |
| Ca3–F13 | 2.277 | 2 | 0.274 | 1.16 | 1.12 |
| Ca1–F9 | 2.282 | 1 | 0.273 | 1.16 | 1.12 |
| Ca9–F31 | 2.283 | 2 | 0.271 | 1.16 | 1.12 |
| Ca11–F19 | 2.284 | 1 | 0.266 | 1.16 | 1.12 |
| Ca6–F3 | 2.290 | 2 | 0.267 | 1.17 | 1.12 |
| Ca7–F26 | 2.290 | 1 | 0.266 | 1.17 | 1.12 |
| Ca12–F24 | 2.291 | 2 | 0.266 | 1.17 | 1.12 |
| Ca8–F34 | 2.293 | 2 | 0.260 | 1.17 | 1.12 |
| Ca4–F4 | 2.295 | 2 | 0.264 | 1.17 | 1.12 |
| Ca4–F16 | 2.295 | 1 | 0.261 | 1.17 | 1.12 |
| Ca2–F5 | 2.296 | 2 | 0.262 | 1.17 | 1.13 |
| Ca11–F35 | 2.299 | 2 | 0.259 | 1.17 | 1.13 |
| Ca6–F11 | 2.301 | 1 | 0.252 | 1.17 | 1.13 |
| Ca5–F1 | 2.304 | 1 | 0.250 | 1.18 | 1.13 |
| Ca6–F6 | 2.304 | 2 | 0.258 | 1.18 | 1.13 |
| Ca5–F25 | 2.308 | 2 | 0.253 | 1.18 | 1.13 |
| Ca1–F13 | 2.310 | 1 | 0.249 | 1.18 | 1.13 |
| Ca6–F16 | 2.315 | 1 | 0.246 | 1.18 | 1.13 |
| Ca7–F30 | 2.315 | 2 | 0.251 | 1.18 | 1.13 |
| Ca4–F11 | 2.324 | 1 | 0.236 | 1.19 | 1.14 |
| Ca6–F17 | 2.326 | 1 | 0.235 | 1.19 | 1.14 |
| Ca10–F34 | 2.327 | 1 | 0.237 | 1.19 | 1.14 |
| Ca10–F25 | 2.329 | 1 | 0.237 | 1.19 | 1.14 |
| Ca7–F32 | 2.333 | 1 | 0.220 | 1.19 | 1.14 |
| Ca12–F35 | 2.335 | 1 | 0.233 | 1.19 | 1.14 |
| Ca10–F22 | 2.338 | 2 | 0.236 | 1.19 | 1.15 |
| Ca4–F7 | 2.342 | 1 | 0.226 | 1.19 | 1.15 |
| Ca1–F10 | 2.348 | 2 | 0.220 | 1.20 | 1.15 |
| Ca3–F3 | 2.354 | 1 | 0.225 | 1.20 | 1.15 |
| Ca3–F8 | 2.366 | 1 | 0.207 | 1.21 | 1.16 |
| Ca12–F34 | 2.369 | 1 | 0.210 | 1.21 | 1.16 |
| Ca9–F26 | 2.376 | 2 | 0.212 | 1.21 | 1.16 |
| Ca7–F27 | 2.397 | 1 | 0.197 | 1.22 | 1.17 |
| Ca3–F18 | 2.400 | 1 | 0.198 | 1.20 | 1.20 |
| Ca2–F9 | 2.402 | 2 | 0.198 | 1.23 | 1.18 |
| Ca8–F22 | 2.419 | 1 | 0.191 | 1.23 | 1.19 |
| Ca2–F16 | 2.435 | 2 | 0.180 | 1.24 | 1.19 |
| Ca9–F30 | 2.460 | 1 | 0.169 | 1.23 | 1.23 |
| Ca9–F29 | 2.466 | 2 | 0.164 | 1.23 | 1.23 |
| Ca2–F4 | 2.561 | 1 | 0.130 | 1.28 | 1.28 |
| Ca8–F24 | 2.575 | 1 | 0.126 | 1.29 | 1.29 |
| Ca2–F12 | 2.609 | 1 | 0.114 | 1.30 | 1.30 |
| Ca9–F21 | 2.611 | 1 | 0.114 | 1.31 | 1.31 |
| Au2–Au4 | 3.135 | 1 | 0.174 | 1.57 | 1.57 |
| Au1–Au3 | 3.168 | 2 | 0.160 | 1.58 | 1.58 |
| K1–F32 | 2.479 | 1 | 0.174 | 1.29 | 1.19 |
| K2–F31 | 2.501 | 1 | 0.169 | 1.30 | 1.20 |
| K1–F26 | 2.502 | 1 | 0.167 | 1.30 | 1.20 |
| K1–F1 | 2.602 | 2 | 0.130 | 1.35 | 1.25 |
| K2–F19 | 2.605 | 2 | 0.127 | 1.35 | 1.25 |
| K2–F33 | 2.668 | 2 | 0.110 | 1.39 | 1.28 |
| K1–F36 | 2.685 | 2 | 0.110 | 1.40 | 1.29 |
| K2–F21 | 2.775 | 2 | 0.089 | 1.44 | 1.33 |
| K1–F25 | 2.785 | 1 | 0.089 | 1.45 | 1.34 |
| K2–F35 | 2.876 | 1 | 0.071 | 1.47 | 1.41 |
| Rb6–F31 | 2.600 | 1 | 0.176 | 1.40 | 1.20 |
| Rb1–F5 | 2.615 | 1 | 0.170 | 1.41 | 1.20 |
| Rb3–F9 | 2.632 | 1 | 0.162 | 1.42 | 1.21 |
| Rb2–F5 | 2.634 | 1 | 0.163 | 1.42 | 1.21 |
| Rb2–F8 | 2.682 | 2 | 0.143 | 1.45 | 1.23 |
| Rb6–F28 | 2.682 | 2 | 0.147 | 1.45 | 1.23 |
| Rb3–F15 | 2.694 | 1 | 0.138 | 1.45 | 1.24 |
| Rb5–F20 | 2.702 | 2 | 0.141 | 1.46 | 1.24 |
| Rb5–F28 | 2.728 | 2 | 0.134 | 1.47 | 1.25 |
| Rb1–F20 | 2.736 | 2 | 0.131 | 1.48 | 1.26 |
| Rb3–F2 | 2.747 | 2 | 0.128 | 1.48 | 1.26 |
| Rb4–F23 | 2.748 | 2 | 0.128 | 1.48 | 1.26 |
| Rb4–F2 | 2.748 | 2 | 0.127 | 1.48 | 1.26 |
| Rb3–F6 | 2.807 | 2 | 0.111 | 1.52 | 1.29 |
| Rb2–F14 | 2.818 | 2 | 0.106 | 1.52 | 1.30 |
| Rb1–F14 | 2.849 | 2 | 0.098 | 1.54 | 1.31 |
| Rb6–F30 | 2.855 | 2 | 0.100 | 1.54 | 1.31 |
| Rb5–F24 | 2.872 | 2 | 0.096 | 1.55 | 1.32 |
| Rb2–F13 | 2.873 | 1 | 0.095 | 1.55 | 1.32 |
| Rb1–F4 | 2.876 | 2 | 0.095 | 1.55 | 1.32 |
| Rb6–F33 | 2.882 | 2 | 0.091 | 1.56 | 1.33 |
| Rb2–F12 | 2.889 | 2 | 0.092 | 1.56 | 1.33 |
| Rb4–F22 | 2.910 | 2 | 0.088 | 1.57 | 1.34 |
| Rb1–F7 | 2.959 | 1 | 0.080 | 1.60 | 1.36 |
| Rb3–F17 | 2.982 | 1 | 0.076 | 1.61 | 1.37 |
| Rb6–F27 | 3.030 | 1 | 0.068 | 1.61 | 1.42 |
| Rb5–F35 | 3.140 | 1 | 0.054 | 1.66 | 1.48 |
| Rb4–F27 | 3.195 | 1 | 0.049 | 1.69 | 1.50 |
| Rb4–F25 | 3.195 | 1 | 0.048 | 1.69 | 1.50 |
| Rb1–Rb1 | 3.547 | 1 | 0.036 | 1.77 | 1.77 |
| Rb2–Rb2 | 3.547 | 1 | 0.037 | 1.77 | 1.77 |
| Rb3–Rb3 | 3.547 | 1 | 0.036 | 1.77 | 1.77 |
| Rb4–Rb4 | 3.547 | 1 | 0.036 | 1.77 | 1.77 |
| Rb5–Rb5 | 3.547 | 1 | 0.037 | 1.77 | 1.77 |
| Rb6–Rb6 | 3.547 | 1 | 0.037 | 1.77 | 1.77 |
| Rb1–Rb2 | 3.603 | 1 | 0.034 | 1.80 | 1.80 |
| Rb5–Rb6 | 3.658 | 1 | 0.032 | 1.83 | 1.83 |
| Rb1–Rb5 | 3.766 | 1 | 0.026 | 1.88 | 1.88 |
| Rb3–Rb4 | 3.832 | 1 | 0.024 | 1.92 | 1.92 |
| K1–Ca10 | 3.320 | 1 | 0.034 | 1.69 | 1.63 |
| K2–Ca12 | 3.393 | 1 | 0.029 | 1.73 | 1.66 |
| Rb2–Ca1 | 3.483 | 1 | 0.032 | 1.85 | 1.64 |
| Rb4–Ca7 | 3.505 | 1 | 0.034 | 1.86 | 1.65 |
| Rb3–Ca6 | 3.523 | 1 | 0.032 | 1.87 | 1.66 |
| Rb6–Ca7 | 3.526 | 1 | 0.029 | 1.87 | 1.66 |
| Rb1–Ca4 | 3.531 | 1 | 0.030 | 1.87 | 1.66 |
| Rb5–Ca12 | 3.557 | 1 | 0.029 | 1.89 | 1.67 |
| Rb4–Ca10 | 3.618 | 1 | 0.026 | 1.92 | 1.70 |
| K2–Rb6 | 3.601 | 1 | 0.028 | 1.73 | 1.87 |
| Rb4–Au1 | 3.938 | 1 | 0.027 | 1.85 | 2.09 |
| Rb5–Au4 | 4.176 | 2 | 0.019 | 1.96 | 2.21 |
| K1–K1 | 3.547 | 1 | 0.021 | 1.77 | 1.77 |
| K2–K2 | 3.547 | 1 | 0.022 | 1.77 | 1.77 |

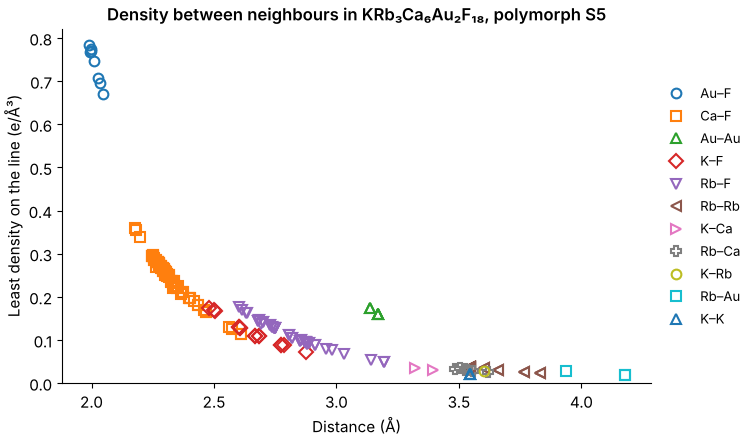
The least electron density on the straight line between each pair of neighbours, against their distance.

This is the density in e/Å³ along the densest contact of each pair of elements, against the share of the way from the first atom to the second.

| Share | Au–F, 1.99 Å | Ca–F, 2.18 Å | Au–Au, 3.13 Å | K–F, 2.48 Å | Rb–F, 2.60 Å | Rb–Rb, 3.55 Å | K–Ca, 3.32 Å | Rb–Ca, 3.50 Å | K–Rb, 3.60 Å | Rb–Au, 3.94 Å | K–K, 3.55 Å |
| --- | --- | --- | --- | --- | --- | --- | --- | --- | --- | --- | --- |
| 0.15 | 84.3 | 8.72 | 14.8 | 5.68 | 15 | 3.96 | 3.86 | 4.11 | 3.45 | 3 | 3.52 |
| 0.20 | 25.1 | 5.56 | 6.06 | 3.85 | 4.25 | 1.97 | 2.23 | 2.02 | 1.73 | 1.49 | 1.82 |
| 0.25 | 12.5 | 3.97 | 2.53 | 2.62 | 2.4 | 1 | 1.03 | 1.04 | 0.717 | 0.665 | 0.772 |
| 0.30 | 6.69 | 2.43 | 1.14 | 1.54 | 1.51 | 0.465 | 0.443 | 0.489 | 0.278 | 0.272 | 0.305 |
| 0.35 | 3.51 | 1.36 | 0.563 | 0.839 | 0.894 | 0.206 | 0.187 | 0.219 | 0.11 | 0.11 | 0.12 |
| 0.40 | 1.89 | 0.76 | 0.315 | 0.45 | 0.51 | 0.0928 | 0.0847 | 0.101 | 0.049 | 0.0477 | 0.0513 |
| 0.45 | 1.13 | 0.464 | 0.209 | 0.255 | 0.295 | 0.0482 | 0.0461 | 0.0532 | 0.0301 | 0.0287 | 0.0272 |
| 0.50 | 0.831 | 0.363 | 0.174 | 0.18 | 0.196 | 0.0368 | 0.0345 | 0.0365 | 0.0291 | 0.0296 | 0.0216 |
| 0.55 | 0.794 | 0.398 | 0.199 | 0.188 | 0.178 | 0.0482 | 0.0377 | 0.0348 | 0.0428 | 0.0456 | 0.0272 |
| 0.60 | 0.967 | 0.562 | 0.294 | 0.275 | 0.237 | 0.0928 | 0.0597 | 0.0474 | 0.0843 | 0.0848 | 0.0513 |
| 0.65 | 1.39 | 0.916 | 0.53 | 0.482 | 0.4 | 0.206 | 0.13 | 0.0943 | 0.188 | 0.171 | 0.12 |
| 0.70 | 2.16 | 1.59 | 1.09 | 0.926 | 0.762 | 0.465 | 0.34 | 0.245 | 0.431 | 0.369 | 0.305 |
| 0.75 | 3.49 | 2.82 | 2.47 | 1.84 | 1.55 | 1 | 0.918 | 0.698 | 0.949 | 0.895 | 0.772 |
| 0.80 | 5.68 | 5.02 | 6.01 | 3.68 | 3.17 | 1.97 | 2.32 | 1.91 | 1.9 | 2.46 | 1.82 |
| 0.85 | 8.8 | 8.52 | 14.8 | 7.11 | 6.34 | 3.96 | 4.71 | 4.29 | 3.79 | 7.48 | 3.52 |

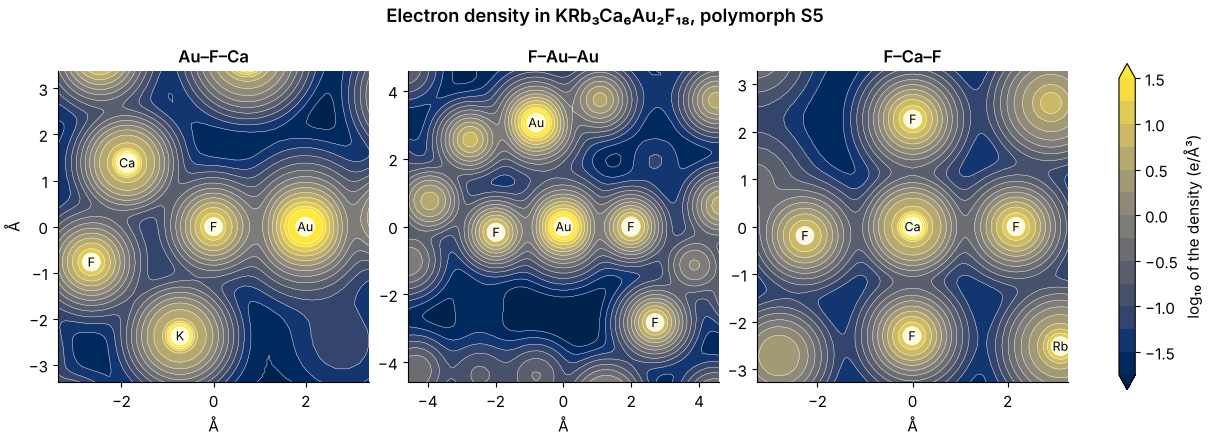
The density of all electrons in planes through Au–F–Ca, F–Au–Au and F–Ca–F, with contours a quarter of a decade apart. Atoms within 0.35 Å of a plane are labelled.

The electron localisation function, ELF, is near 1 where electrons pair, 0.5 in a uniform gas, and near 0 between closed shells. It was found from the smooth valence orbitals on a grid of 24×80×140 points, so it is only qualitative near a nucleus, and means nothing inside the cores. These are its values along the same lines.

| Share | Au–F | Ca–F | Au–Au | K–F | Rb–F | Rb–Rb | K–Ca | Rb–Ca | K–Rb | Rb–Au | K–K |
| --- | --- | --- | --- | --- | --- | --- | --- | --- | --- | --- | --- |
| 0.25 | 0.59 | 0.86 | 0.53 | 0.87 | 0.88 | 0.88 | 0.85 | 0.88 | 0.82 | 0.86 | 0.83 |
| 0.30 | 0.53 | 0.85 | 0.46 | 0.86 | 0.88 | 0.81 | 0.74 | 0.80 | 0.62 | 0.74 | 0.67 |
| 0.35 | 0.41 | 0.77 | 0.39 | 0.79 | 0.85 | 0.59 | 0.42 | 0.57 | 0.21 | 0.42 | 0.32 |
| 0.40 | 0.28 | 0.46 | 0.31 | 0.51 | 0.67 | 0.21 | 0.10 | 0.19 | 0.03 | 0.07 | 0.05 |
| 0.45 | 0.17 | 0.16 | 0.20 | 0.18 | 0.33 | 0.03 | 0.02 | 0.03 | 0.01 | 0.01 | 0.01 |
| 0.50 | 0.14 | 0.08 | 0.13 | 0.04 | 0.08 | 0.01 | 0.01 | 0.01 | 0.01 | 0.03 | 0.00 |
| 0.55 | 0.23 | 0.15 | 0.16 | 0.06 | 0.05 | 0.03 | 0.01 | 0.01 | 0.03 | 0.13 | 0.01 |
| 0.60 | 0.44 | 0.41 | 0.25 | 0.26 | 0.17 | 0.21 | 0.02 | 0.01 | 0.17 | 0.28 | 0.05 |
| 0.65 | 0.69 | 0.70 | 0.34 | 0.58 | 0.47 | 0.59 | 0.12 | 0.06 | 0.54 | 0.35 | 0.32 |
| 0.70 | 0.80 | 0.81 | 0.42 | 0.79 | 0.73 | 0.81 | 0.50 | 0.34 | 0.79 | 0.39 | 0.67 |
| 0.75 | 0.79 | 0.83 | 0.51 | 0.85 | 0.82 | 0.88 | 0.79 | 0.74 | 0.88 | 0.45 | 0.83 |

| Pair | Mean ELF where the density is least |
| --- | --- |
| Au–F | 0.16 |
| Ca–F | 0.06 |
| Au–Au | 0.12 |
| K–F | 0.03 |
| Rb–F | 0.03 |
| Rb–Rb | 0.01 |
| K–Ca | 0.01 |
| Rb–Ca | 0.01 |
| K–Rb | 0.01 |
| Rb–Au | 0.01 |
| K–K | 0.00 |

Its maxima above 0.6 that lie over 0.45 Å from every nucleus mark bonding pairs, lone pairs, or the closed outer shell of an anion or a cation. One this close to a heavy atom can lie inside its core. In a void with almost no density the function is unreliable. Those over 0.5 Å beyond the nearest atom's covalent radius aren't listed. This is the highest beside each site.

| Nearest site | ELF | Fractional position | Distance (Å) | Next nearest | Its distance (Å) |
| --- | --- | --- | --- | --- | --- |
| Rb3 | 0.90 | 0.667 0.000 0.614 | 0.76 | F9 | 2.33 |
| Rb6 | 0.90 | 0.667 0.738 0.193 | 0.78 | F31 | 2.19 |
| Rb2 | 0.90 | 0.500 0.712 0.879 | 0.73 | F8 | 2.26 |
| Rb1 | 0.90 | 0.500 0.000 0.971 | 0.76 | F20 | 2.45 |
| Rb5 | 0.90 | 0.500 0.038 0.143 | 0.79 | F28 | 2.33 |
| Rb4 | 0.90 | 0.500 0.075 0.443 | 0.76 | F2 | 2.43 |
| K1 | 0.88 | 0.667 0.525 0.429 | 0.71 | F26 | 2.25 |
| K2 | 0.88 | 0.333 0.538 0.121 | 0.68 | F33 | 2.18 |
| Ca1 | 0.87 | 0.500 0.775 0.736 | 0.63 | F12 | 1.94 |
| Ca2 | 0.87 | 0.000 0.975 0.771 | 0.61 | F12 | 2.00 |
| Ca8 | 0.87 | 0.125 0.050 0.250 | 0.60 | F34 | 1.95 |
| Ca10 | 0.87 | 0.500 0.312 0.371 | 0.62 | F36 | 1.98 |
| Ca3 | 0.87 | 0.000 0.525 0.757 | 0.59 | F13 | 2.05 |
| Ca7 | 0.87 | 0.375 0.738 0.350 | 0.60 | F26 | 1.95 |
| Ca12 | 0.87 | 0.625 0.288 0.207 | 0.60 | F29 | 1.97 |
| Ca6 | 0.87 | 0.500 0.325 0.679 | 0.62 | F3 | 1.98 |
| Ca4 | 0.87 | 0.375 0.262 0.836 | 0.62 | F16 | 1.99 |
| Ca9 | 0.87 | 0.000 0.562 0.257 | 0.63 | F31 | 1.99 |
| Ca5 | 0.87 | 0.000 0.262 0.550 | 0.62 | F17 | 1.94 |
| Ca11 | 0.87 | 0.042 0.250 0.000 | 0.58 | F7 | 1.89 |
| F32 | 0.86 | 0.375 0.675 0.443 | 0.56 | Au1 | 2.16 |
| F14 | 0.86 | 0.000 0.888 0.957 | 0.55 | Au4 | 2.22 |
| F33 | 0.86 | 0.042 0.712 0.121 | 0.56 | Au4 | 2.26 |
| F8 | 0.86 | 0.917 0.638 0.871 | 0.56 | Rb2 | 2.15 |
| F15 | 0.86 | 0.625 0.838 0.614 | 0.55 | Au1 | 2.23 |
| F10 | 0.86 | 0.042 0.638 0.686 | 0.54 | Au3 | 2.28 |
| F1 | 0.85 | 0.000 0.488 0.500 | 0.55 | Au3 | 2.26 |
| F19 | 0.85 | 0.958 0.500 0.043 | 0.55 | Au2 | 2.17 |
| F9 | 0.84 | 0.500 0.962 0.686 | 0.56 | Rb3 | 2.08 |
| F21 | 0.84 | 0.000 0.438 0.193 | 0.55 | Ca9 | 2.09 |
| F11 | 0.84 | 0.500 0.350 0.793 | 0.56 | Ca4 | 1.77 |
| F31 | 0.84 | 0.500 0.538 0.200 | 0.56 | K2 | 2.06 |
| F26 | 0.84 | 0.542 0.562 0.357 | 0.52 | K1 | 2.01 |
| F12 | 0.84 | 0.000 0.850 0.779 | 0.56 | Ca2 | 2.14 |
| F27 | 0.84 | 0.500 0.900 0.307 | 0.56 | Ca7 | 1.84 |
| F4 | 0.84 | 0.000 0.112 0.850 | 0.55 | Ca2 | 2.03 |
| F34 | 0.84 | 0.458 0.188 0.250 | 0.53 | Ca12 | 1.87 |
| F5 | 0.84 | 0.500 0.925 0.821 | 0.56 | Rb2 | 2.19 |
| F28 | 0.84 | 0.000 0.900 0.193 | 0.56 | Rb6 | 2.31 |
| F3 | 0.84 | 0.875 0.400 0.671 | 0.56 | Ca6 | 2.04 |
| F23 | 0.84 | 0.000 0.888 0.407 | 0.54 | Rb4 | 2.41 |
| F29 | 0.84 | 0.458 0.425 0.279 | 0.54 | Ca9 | 2.02 |
| F6 | 0.84 | 0.000 0.125 0.686 | 0.55 | Ca2 | 2.32 |
| F24 | 0.84 | 0.042 0.138 0.193 | 0.55 | Ca8 | 2.07 |
| F36 | 0.84 | 0.000 0.412 0.393 | 0.56 | K1 | 2.30 |
| F30 | 0.84 | 0.000 0.688 0.271 | 0.54 | Ca9 | 2.00 |
| F7 | 0.84 | 0.542 0.275 0.936 | 0.55 | Ca4 | 1.83 |
| F17 | 0.84 | 0.542 0.288 0.607 | 0.55 | Ca6 | 1.83 |
| F16 | 0.84 | 0.458 0.188 0.750 | 0.53 | Ca6 | 1.81 |
| F22 | 0.84 | 0.917 0.125 0.379 | 0.57 | Rb4 | 2.35 |
| F35 | 0.84 | 0.500 0.312 0.107 | 0.57 | Ca12 | 1.88 |
| F2 | 0.84 | 0.958 0.050 0.514 | 0.55 | Rb4 | 2.49 |
| F25 | 0.84 | 0.458 0.288 0.436 | 0.55 | Ca10 | 1.84 |
| F18 | 0.84 | 0.958 0.412 0.850 | 0.52 | Ca3 | 1.95 |
| F20 | 0.84 | 0.917 0.062 0.029 | 0.53 | Rb5 | 2.36 |
| F13 | 0.84 | 0.542 0.650 0.757 | 0.54 | Ca1 | 1.82 |

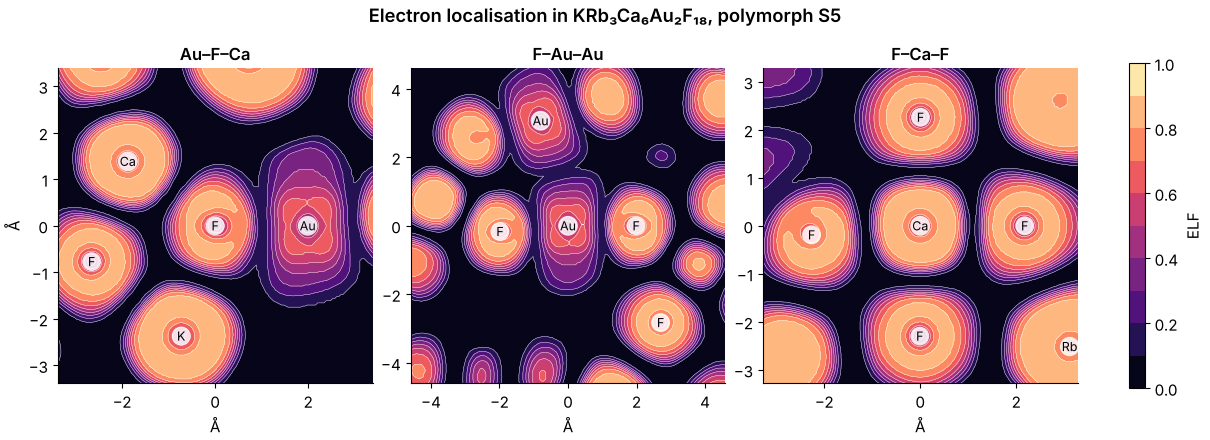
The electron localisation function of the valence electrons in planes through Au–F–Ca, F–Au–Au and F–Ca–F. Atoms within 0.35 Å of a plane are labelled, and values inside their cores mean nothing. Any specks or ragged edges where the density is low are numerical noise.

VASP averages an electron's electrostatic energy in the smooth density over a small sphere round each nucleus. Between atoms of one element, a lower energy tends to bind the core electrons more tightly. It isn't a core level, which also feels exchange and correlation, and the true shape of the atom's own shells inside its sphere. So calculated core levels can split by more or less. These are VASP's values in eV, with the atoms in order of atomic number.

```
 average (electrostatic) potential at core
       1-119.9939       2-118.3490       3-118.3510       4-118.3455       5-117.7467
       6-118.2479       7-119.1131       8-119.7483       9-118.1154      10-119.7605
      11-119.0356      12-118.4738      13-118.7447      14-119.8847      15-119.5803
      16-118.4810      17-119.0750      18-118.4423      19-120.1724      20-118.4699
      21-118.6100      22-119.1042      23-118.0937      24-118.7736      25-119.2454
      26-118.2818      27-118.8493      28-118.2616      29-118.9223      30-118.4223
      31-117.9302      32-119.4984      33-119.9026      34-119.4284      35-119.2209
      36-118.7348      37 -82.3214      38 -82.3648      39 -99.1592      40 -99.1207
      41 -99.3016      42 -98.9195      43 -99.5985      44 -98.9894      45 -99.0696
      46 -99.5137      47 -99.2202      48 -99.5593      49 -99.6179      50 -99.3195
      51 -57.1044      52 -56.9998      53 -57.0530      54 -57.3400      55 -57.4802
      56 -56.9969      57 -96.0918      58 -96.1322      59 -95.8882      60 -96.6153
```

| Site | Energy at the core (eV) | Below the element's mean (eV) | Madelung potential of the Bader charges (V) | Of the nominal charges (V) |
| --- | --- | --- | --- | --- |
| K1 | -82.321 | -0.02 | -8.66 | -10.16 |
| K2 | -82.365 | +0.02 | -8.88 | -11.00 |
| Rb1 | -57.104 | -0.06 | -8.21 | -10.03 |
| Rb2 | -57.000 | -0.16 | -8.83 | -11.08 |
| Rb3 | -57.053 | -0.11 | -8.20 | -9.48 |
| Rb4 | -57.340 | +0.18 | -7.51 | -8.40 |
| Rb5 | -57.480 | +0.32 | -7.01 | -8.10 |
| Rb6 | -56.997 | -0.17 | -8.19 | -10.06 |
| Ca1 | -99.159 | -0.12 | -17.31 | -21.62 |
| Ca2 | -99.121 | -0.16 | -17.54 | -21.30 |
| Ca3 | -99.302 | +0.02 | -17.01 | -20.55 |
| Ca4 | -98.919 | -0.36 | -16.69 | -19.90 |
| Ca5 | -99.599 | +0.32 | -15.72 | -18.64 |
| Ca6 | -98.989 | -0.29 | -16.68 | -19.64 |
| Ca7 | -99.070 | -0.21 | -16.69 | -20.36 |
| Ca8 | -99.514 | +0.23 | -15.66 | -18.75 |
| Ca9 | -99.220 | -0.06 | -17.04 | -20.77 |
| Ca10 | -99.559 | +0.28 | -15.60 | -18.70 |
| Ca11 | -99.618 | +0.34 | -15.67 | -18.90 |
| Ca12 | -99.320 | +0.04 | -15.92 | -19.33 |
| Au1 | -96.092 | -0.09 | -5.94 | -8.70 |
| Au2 | -96.132 | -0.05 | -6.26 | -9.22 |
| Au3 | -95.888 | -0.29 | -6.67 | -8.95 |
| Au4 | -96.615 | +0.43 | -4.86 | -8.22 |
| F1 | -119.994 | +1.12 | +7.67 | +11.31 |
| F2 | -118.349 | -0.52 | +9.04 | +10.68 |
| F3 | -118.351 | -0.52 | +8.51 | +10.65 |
| F4 | -118.346 | -0.53 | +8.50 | +9.69 |
| F5 | -117.747 | -1.13 | +7.39 | +7.76 |
| F6 | -118.248 | -0.62 | +8.37 | +9.80 |
| F7 | -119.113 | +0.24 | +9.74 | +11.68 |
| F8 | -119.748 | +0.88 | +6.27 | +9.03 |
| F9 | -118.115 | -0.76 | +7.83 | +8.51 |
| F10 | -119.760 | +0.89 | +6.47 | +9.50 |
| F11 | -119.036 | +0.16 | +9.64 | +11.57 |
| F12 | -118.474 | -0.40 | +7.92 | +8.33 |
| F13 | -118.745 | -0.13 | +8.41 | +9.25 |
| F14 | -119.885 | +1.01 | +6.68 | +9.68 |
| F15 | -119.580 | +0.71 | +6.26 | +9.73 |
| F16 | -118.481 | -0.39 | +8.72 | +10.17 |
| F17 | -119.075 | +0.20 | +9.68 | +11.89 |
| F18 | -118.442 | -0.43 | +8.52 | +10.57 |
| F19 | -120.172 | +1.30 | +7.66 | +10.90 |
| F20 | -118.470 | -0.40 | +9.26 | +10.57 |
| F21 | -118.610 | -0.26 | +8.83 | +9.89 |
| F22 | -119.104 | +0.23 | +9.99 | +11.80 |
| F23 | -118.094 | -0.78 | +8.52 | +9.98 |
| F24 | -118.774 | -0.10 | +9.54 | +11.14 |
| F25 | -119.245 | +0.37 | +9.97 | +11.81 |
| F26 | -118.282 | -0.59 | +8.38 | +9.33 |
| F27 | -118.849 | -0.02 | +9.46 | +11.04 |
| F28 | -118.262 | -0.61 | +9.09 | +10.35 |
| F29 | -118.922 | +0.05 | +9.55 | +11.07 |
| F30 | -118.422 | -0.45 | +8.61 | +9.55 |
| F31 | -117.930 | -0.94 | +7.86 | +8.40 |
| F32 | -119.498 | +0.63 | +6.17 | +9.71 |
| F33 | -119.903 | +1.03 | +6.59 | +9.59 |
| F34 | -119.428 | +0.56 | +10.65 | +12.69 |
| F35 | -119.221 | +0.35 | +9.81 | +11.30 |
| F36 | -118.735 | -0.14 | +9.10 | +10.54 |

The Madelung potentials are Ewald sums over point charges at the other nuclei. A higher one binds electrons more tightly, but it leaves out the atom's own charge and the shapes of its neighbours, so it need not follow small shifts. Their energy, E = ½ Σ qV, is -5.43 eV per atom with the Bader charges and -8.00 with the nominal ones.

## Thermal expansion and heat capacity of polymorph S5

The phonons here are calculated in the learned interatomic potential that was used for the structure search.

A harmonic crystal doesn't expand. A real one does because its frequencies change with strain, so that straining it can lower the phonons' free energy at the cost of some elastic energy. Two routes are taken. The first expands to first order about the static structure, which gives every direction. The second finds the least of the free energy over several volumes, which also gives the bulk modulus against temperature, but it keeps the static shape of the cell at each volume. Neither includes the change of frequency that the phonons' own amplitudes bring.

### Polymorph S5

The structure (Pm, 60 atoms) was taken from DFT and relaxed again in the learned potential, since phonons need a structure at rest in the forces that are used. Its volume went from 16.209 to 16.346 Å³ per atom, a change of 0.8%, and the furthest that an atom moved within the cell was 0.082 Å. The conventional cell is then a = 12.208, b = 3.562 and c = 22.561 Å, with α = 90.0°, β = 91.6° and γ = 90.0°.

The force constants come from moving each of the 60 atoms of the primitive cell by ±0.02 Å along three axes, in a supercell of 2940 atoms whose shortest repeat is 37.3 Å. On a mesh of 18×6×2 wave vectors, which avoids Γ, the frequencies reach 17.52 THz and average 6.71 THz. The lowest is 0.30 THz, so none is imaginary.

The mesh's modes are spread as follows, per atom of the crystal. Each mode is divided among the elements by their shares of its kinetic energy.

| Frequency (THz) | All | F | K | Ca | Rb | Au |
| --- | --- | --- | --- | --- | --- | --- |
| 0.00 to 0.58 | 0.0191 | 0.0036 | 0.0001 | 0.0007 | 0.0009 | 0.0138 |
| 0.58 to 1.17 | 0.0563 | 0.0133 | 0.0014 | 0.0039 | 0.0067 | 0.0311 |
| 1.17 to 1.75 | 0.1537 | 0.0257 | 0.0027 | 0.0088 | 0.0252 | 0.0912 |
| 1.75 to 2.34 | 0.1384 | 0.0369 | 0.0029 | 0.0133 | 0.0586 | 0.0268 |
| 2.34 to 2.92 | 0.1722 | 0.0419 | 0.0078 | 0.0208 | 0.0921 | 0.0097 |
| 2.92 to 3.51 | 0.1557 | 0.0509 | 0.0140 | 0.0294 | 0.0561 | 0.0053 |
| 3.51 to 4.09 | 0.1472 | 0.0659 | 0.0177 | 0.0407 | 0.0198 | 0.0031 |
| 4.09 to 4.67 | 0.1596 | 0.0898 | 0.0122 | 0.0433 | 0.0122 | 0.0020 |
| 4.67 to 5.26 | 0.1551 | 0.0928 | 0.0127 | 0.0398 | 0.0083 | 0.0015 |
| 5.26 to 5.84 | 0.1460 | 0.0887 | 0.0103 | 0.0406 | 0.0051 | 0.0014 |
| 5.84 to 6.43 | 0.1528 | 0.1075 | 0.0057 | 0.0338 | 0.0047 | 0.0012 |
| 6.43 to 7.01 | 0.1926 | 0.1510 | 0.0038 | 0.0310 | 0.0047 | 0.0021 |
| 7.01 to 7.59 | 0.1610 | 0.1204 | 0.0036 | 0.0338 | 0.0027 | 0.0005 |
| 7.59 to 8.18 | 0.1566 | 0.1220 | 0.0018 | 0.0316 | 0.0008 | 0.0005 |
| 8.18 to 8.76 | 0.1554 | 0.1242 | 0.0013 | 0.0290 | 0.0005 | 0.0004 |
| 8.76 to 9.35 | 0.1562 | 0.1173 | 0.0007 | 0.0375 | 0.0004 | 0.0003 |
| 9.35 to 9.93 | 0.1427 | 0.1039 | 0.0003 | 0.0383 | 0.0002 | 0.0001 |
| 9.93 to 10.52 | 0.1451 | 0.1043 | 0.0003 | 0.0401 | 0.0002 | 0.0001 |
| 10.52 to 11.10 | 0.0963 | 0.0696 | 0.0002 | 0.0263 | 0.0002 | 0.0001 |
| 11.10 to 11.68 | 0.0738 | 0.0570 | 0.0002 | 0.0163 | 0.0002 | 0.0001 |
| 11.68 to 12.27 | 0.0603 | 0.0449 | 0.0002 | 0.0150 | 0.0002 | 0.0001 |
| 12.27 to 12.85 | 0.0460 | 0.0310 | 0.0001 | 0.0146 | 0.0001 | 0.0001 |
| 12.85 to 13.44 | 0.0275 | 0.0178 | 0.0001 | 0.0095 | 0.0001 | 0.0001 |
| 13.44 to 14.02 | 0.0193 | 0.0185 | 0.0000 | 0.0007 | 0.0000 | 0.0001 |
| 14.02 to 14.60 | 0.0148 | 0.0144 | 0.0000 | 0.0003 | 0.0000 | 0.0000 |
| 14.60 to 15.19 | 0.0167 | 0.0157 | 0.0000 | 0.0001 | 0.0000 | 0.0009 |
| 15.19 to 15.77 | 0.0332 | 0.0298 | 0.0000 | 0.0003 | 0.0000 | 0.0030 |
| 15.77 to 16.36 | 0.0236 | 0.0211 | 0.0000 | 0.0002 | 0.0000 | 0.0023 |
| 16.36 to 16.94 | 0.0136 | 0.0119 | 0.0000 | 0.0001 | 0.0000 | 0.0015 |
| 16.94 to 17.53 | 0.0093 | 0.0080 | 0.0000 | 0.0001 | 0.0000 | 0.0011 |

#### Heat capacity and entropy

With x = hν/kT, a mode adds k·x²eˣ/(eˣ − 1)² to the heat capacity, k[x/(eˣ − 1) − ln(1 − e⁻ˣ)] to the entropy, and hν/2 + kT ln(1 − e⁻ˣ) to the free energy. These are averaged over the mesh, and given per atom. The mean square frequency is 58.22 THz², which corresponds to a Debye temperature of (h/k)·√(5⟨ν²⟩/3) = 473 K.

| T (K) | Free energy (meV) | Energy (meV) | Entropy (k) | Cv (k) | Cv (J/(g K)) |
| --- | --- | --- | --- | --- | --- |
| 0 | 41.61 | 41.61 | 0.0000 | 0.0000 | 0.0000 |
| 30 | 41.48 | 41.91 | 0.1670 | 0.3246 | 0.0637 |
| 40 | 41.29 | 42.26 | 0.2842 | 0.4995 | 0.0980 |
| 50 | 40.98 | 42.77 | 0.4148 | 0.6783 | 0.1330 |
| 75 | 39.71 | 44.71 | 0.7736 | 1.1160 | 0.2189 |
| 100 | 37.64 | 47.54 | 1.1489 | 1.4996 | 0.2941 |
| 125 | 34.76 | 51.12 | 1.5181 | 1.8076 | 0.3545 |
| 150 | 31.11 | 55.28 | 1.8696 | 2.0451 | 0.4011 |
| 200 | 21.65 | 64.84 | 2.5058 | 2.3647 | 0.4638 |
| 250 | 9.64 | 75.47 | 3.0557 | 2.5552 | 0.5011 |
| 300 | −4.57 | 86.76 | 3.5329 | 2.6743 | 0.5245 |
| 350 | −20.72 | 98.46 | 3.9514 | 2.7526 | 0.5398 |
| 400 | −38.56 | 110.44 | 4.3227 | 2.8062 | 0.5503 |
| 450 | −57.91 | 122.62 | 4.6555 | 2.8445 | 0.5578 |
| 500 | −78.63 | 134.94 | 4.9567 | 2.8726 | 0.5634 |
| 600 | −123.68 | 159.87 | 5.4841 | 2.9101 | 0.5707 |
| 700 | −172.93 | 185.05 | 5.9346 | 2.9334 | 0.5753 |
| 800 | −225.79 | 210.40 | 6.3273 | 2.9487 | 0.5783 |
| 900 | −281.85 | 235.86 | 6.6753 | 2.9593 | 0.5804 |
| 1000 | −340.74 | 261.40 | 6.9875 | 2.9669 | 0.5819 |

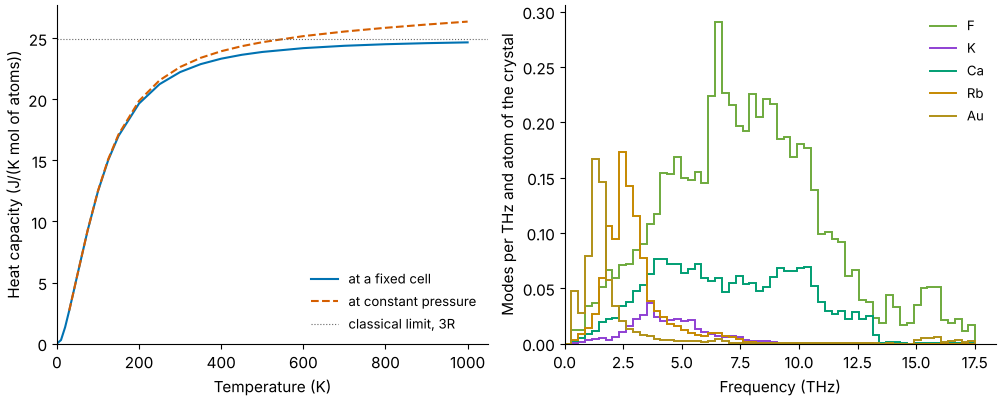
The lattice's heat capacity in S5 (left), and the density of the phonons from which it comes, divided among the elements by their shares of each mode's kinetic energy (right).

#### Stiffness

The cell was strained by ±0.6% in each of the six Voigt directions, with shears as engineering strains, and its atoms were relaxed each time. x, y and z are the Cartesian axes in which the conventional cell's unit vectors are a = (−1.000, 0.000, 0.000), b = (0.000, 1.000, 0.000), c = (0.027, 0.000, −1.000). Stresses are in GPa, and positive in tension.

| Strain | xx | yy | zz | yz | xz | xy | Energy (meV/atom) | Largest shift (Å) |
| --- | --- | --- | --- | --- | --- | --- | --- | --- |
| +xx | 0.464 | 0.183 | 0.205 | 0.000 | 0.001 | 0.000 | 0.143 | 0.023 |
| −xx | −0.478 | −0.192 | −0.212 | 0.000 | −0.001 | 0.000 | 0.147 | 0.023 |
| +yy | 0.184 | 0.551 | 0.206 | 0.000 | −0.004 | 0.000 | 0.171 | 0.013 |
| −yy | −0.191 | −0.567 | −0.213 | 0.000 | 0.004 | 0.000 | 0.175 | 0.013 |
| +zz | 0.206 | 0.204 | 0.532 | 0.000 | 0.012 | 0.000 | 0.166 | 0.020 |
| −zz | −0.212 | −0.215 | −0.550 | 0.000 | −0.013 | 0.000 | 0.167 | 0.022 |
| +yz | 0.000 | 0.000 | 0.001 | 0.124 | 0.000 | 0.023 | 0.040 | 0.049 |
| −yz | 0.000 | 0.000 | 0.001 | −0.124 | 0.000 | −0.023 | 0.040 | 0.049 |
| +xz | 0.002 | −0.004 | 0.015 | 0.000 | 0.107 | 0.000 | 0.035 | 0.016 |
| −xz | −0.002 | 0.004 | −0.013 | 0.000 | −0.108 | 0.000 | 0.035 | 0.016 |
| +xy | 0.000 | 0.001 | 0.002 | 0.023 | 0.000 | 0.102 | 0.033 | 0.054 |
| −xy | 0.000 | 0.001 | 0.002 | −0.023 | 0.000 | −0.102 | 0.033 | 0.053 |

Each column of the stiffness is the difference between two such stresses over 0.012. So C₁₁ = (0.464 − (−0.478))/0.012 = 78.5 GPa. Making the matrix symmetric and giving it the relaxed structure's symmetry changes no entry by more than 0.1 GPa.

| C (GPa) | xx | yy | zz | yz | xz | xy |
| --- | --- | --- | --- | --- | --- | --- |
| xx | 78.5 | 31.3 | 34.8 | 0.0 | 0.3 | 0.0 |
| yy | 31.3 | 93.2 | 34.9 | 0.0 | −0.7 | 0.0 |
| zz | 34.8 | 34.9 | 90.2 | 0.0 | 2.2 | 0.0 |
| yz | 0.0 | 0.0 | 0.0 | 20.7 | 0.0 | 3.9 |
| xz | 0.3 | −0.7 | 2.2 | 0.0 | 17.9 | 0.0 |
| xy | 0.0 | 0.0 | 0.0 | 3.9 | 0.0 | 17.0 |

Its least eigenvalue is 14.5 GPa, so it resists every strain. Its inverse is the compliance S, and one over the sum of S's upper left nine entries is the static bulk modulus under even pressure, 51.2 GPa.

#### Grüneisen parameters

The force constants were calculated again in each of the twelve strained cells. A mode with eigenvector e and angular frequency ω then has γᵢ = −⟨e|∂D/∂εᵢ|e⟩/(2ω²) = −∂ln ω/∂εᵢ, where D is the dynamical matrix, and its volume parameter is the mean of γ along x, y and z. The optical modes at Γ are these. Each tensor is given the relaxed structure's symmetry, since a supercell can have less. Modes within 0.005 THz share their mean. No separate long-range electric term is added to the phonons, so the splitting of longitudinal from transverse optical modes is missing at Γ and rough near it.

| Mode | THz | Mostly | γ xx | γ yy | γ zz | γ volume |
| --- | --- | --- | --- | --- | --- | --- |
| 4 | 0.62 | Au 73% | −1.66 | −3.48 | −8.00 | −4.38 |
| 5 | 0.82 | F 32% | −1.71 | −0.58 | −3.65 | −1.98 |
| 6 | 0.88 | Au 56% | −0.16 | −0.02 | −1.42 | −0.53 |
| 7 | 0.89 | F 31% | 0.80 | −0.27 | −1.14 | −0.20 |
| 8 | 0.92 | Au 57% | 2.05 | 0.57 | 0.11 | 0.91 |
| 9 | 1.20 | Rb 37% | −0.48 | −0.03 | −0.81 | −0.44 |
| 10 | 1.29 | Au 45% | 1.46 | 0.40 | 1.11 | 0.99 |
| 11 | 1.30 | Au 41% | 1.46 | 0.40 | 1.11 | 0.99 |
| 12 | 1.37 | Au 61% | 1.40 | 0.76 | 0.95 | 1.04 |
| 13 | 1.45 | Au 38% | 1.45 | 1.05 | 1.61 | 1.37 |
| 14 | 1.47 | Au 68% | 1.84 | 1.00 | 0.78 | 1.21 |
| 15 | 1.52 | Au 66% | 1.46 | 1.00 | 1.65 | 1.37 |
| 16 | 1.58 | Rb 44% | −0.06 | 1.45 | 0.96 | 0.78 |
| 17 | 1.63 | Au 70% | 1.74 | 0.80 | 1.40 | 1.31 |
| 18 | 1.78 | Rb 47% | 1.73 | 1.00 | 0.99 | 1.24 |
| 19 | 1.78 | Rb 52% | 1.73 | 1.00 | 0.99 | 1.24 |
| 20 | 1.78 | Rb 33% | 1.73 | 1.00 | 0.99 | 1.24 |
| 21 | 1.82 | F 47% | −0.54 | −0.27 | −2.64 | −1.15 |
| 22 | 1.85 | F 39% | −0.10 | −0.32 | −1.29 | −0.57 |
| 23 | 1.89 | F 29% | 1.49 | 0.74 | 1.26 | 1.16 |
| 24 | 1.98 | Rb 38% | 2.43 | 0.52 | 0.13 | 1.03 |
| 25 | 2.09 | Rb 59% | 1.32 | 1.11 | 1.86 | 1.43 |
| 26 | 2.13 | Au 39% | 1.99 | 0.86 | 0.73 | 1.19 |
| 27 | 2.14 | Rb 65% | 1.84 | 2.27 | 2.23 | 2.11 |
| 28 | 2.26 | Rb 43% | 0.98 | 0.96 | 1.91 | 1.29 |
| 29 | 2.29 | Rb 28% | 1.38 | 0.92 | 1.74 | 1.35 |
| 30 | 2.33 | Rb 30% | 1.15 | 1.40 | 1.69 | 1.41 |
| 31 | 2.41 | Rb 90% | 2.63 | 2.14 | 3.30 | 2.69 |
| 32 | 2.42 | Rb 53% | 1.06 | 0.67 | 1.34 | 1.02 |
| 33 | 2.61 | F 33% | 1.12 | 0.67 | 1.75 | 1.18 |
| 34 | 2.69 | F 37% | 1.09 | 0.61 | 1.15 | 0.95 |
| 35 | 2.72 | Rb 26% | 1.28 | 0.82 | 1.50 | 1.20 |
| 36 | 2.75 | F 41% | 2.22 | 1.03 | 0.71 | 1.32 |
| 37 | 2.81 | Rb 41% | 1.30 | 0.63 | 0.87 | 0.93 |
| 38 | 2.85 | F 37% | 1.66 | 1.33 | 0.75 | 1.25 |
| 39 | 2.88 | F 38% | 2.00 | 0.80 | 1.55 | 1.45 |
| 40 | 2.92 | Ca 42% | 2.22 | 2.10 | 1.25 | 1.86 |
| 41 | 3.00 | Ca 32% | 1.14 | 0.85 | 1.12 | 1.04 |
| 42 | 3.00 | F 29% | 1.14 | 0.85 | 1.12 | 1.04 |
| 43 | 3.17 | Rb 61% | 1.53 | 1.43 | 1.59 | 1.52 |
| 44 | 3.19 | Rb 43% | 0.76 | 1.22 | 1.27 | 1.08 |
| 45 | 3.33 | Ca 51% | 0.60 | −0.46 | 1.05 | 0.39 |
| 46 | 3.35 | F 45% | 2.31 | 0.42 | 1.12 | 1.29 |
| 47 | 3.44 | F 36% | 1.06 | 0.93 | 1.17 | 1.05 |
| 48 | 3.48 | F 48% | 1.02 | 1.03 | 0.93 | 0.99 |
| 49 | 3.51 | F 39% | 1.35 | 1.39 | 1.73 | 1.49 |
| 50 | 3.55 | Ca 49% | 0.99 | 0.86 | 1.25 | 1.03 |
| 51 | 3.66 | Ca 37% | 1.11 | 1.05 | 1.57 | 1.25 |
| 52 | 3.68 | Ca 59% | 0.45 | 0.52 | 0.62 | 0.53 |
| 53 | 3.78 | F 45% | 1.09 | 1.08 | 1.12 | 1.10 |
| 54 | 3.82 | F 53% | 1.89 | 0.24 | 1.61 | 1.25 |
| 55 | 3.97 | Ca 62% | 0.33 | −0.10 | 0.52 | 0.25 |
| 56 | 4.08 | F 39% | 2.57 | 1.05 | 1.03 | 1.55 |
| 57 | 4.12 | F 92% | 3.52 | 1.71 | 3.26 | 2.83 |
| 58 | 4.15 | F 55% | 1.63 | 1.26 | 1.77 | 1.55 |
| 59 | 4.20 | F 57% | 2.76 | 0.62 | 1.27 | 1.55 |
| 60 | 4.32 | F 55% | 2.91 | 1.13 | 1.66 | 1.90 |
| 61 | 4.37 | F 59% | 1.93 | 0.48 | 0.78 | 1.06 |
| 62 | 4.42 | Ca 51% | 2.08 | 2.04 | 1.20 | 1.78 |
| 63 | 4.48 | F 53% | 1.85 | 1.45 | 1.54 | 1.61 |
| 64 | 4.57 | F 60% | 1.66 | 1.32 | 1.59 | 1.52 |
| 65 | 4.60 | Ca 52% | 1.66 | 1.47 | 1.06 | 1.40 |
| 66 | 4.63 | F 56% | 1.35 | 1.62 | 2.05 | 1.67 |
| 67 | 4.71 | F 48% | 1.92 | 1.25 | 1.19 | 1.45 |
| 68 | 4.80 | F 53% | 1.25 | 1.46 | 1.86 | 1.52 |
| 69 | 4.93 | F 70% | 3.15 | 1.93 | 2.42 | 2.50 |
| 70 | 4.97 | F 47% | 1.51 | 1.31 | 1.80 | 1.54 |
| 71 | 5.07 | F 55% | 1.95 | 1.37 | 1.18 | 1.50 |
| 72 | 5.08 | F 76% | 2.26 | 1.71 | 2.68 | 2.22 |
| 73 | 5.15 | F 79% | 1.64 | 1.65 | 1.60 | 1.63 |
| 74 | 5.16 | F 58% | 1.64 | 1.65 | 1.60 | 1.63 |
| 75 | 5.19 | F 56% | 1.39 | 1.54 | 1.48 | 1.47 |
| 76 | 5.21 | F 67% | 0.86 | 1.20 | 1.03 | 1.03 |
| 77 | 5.26 | F 54% | 1.63 | 1.38 | 1.46 | 1.49 |
| 78 | 5.42 | F 87% | 0.23 | 0.70 | 0.00 | 0.31 |
| 79 | 5.44 | F 59% | 1.30 | 1.21 | 1.56 | 1.36 |
| 80 | 5.50 | F 52% | 1.67 | 1.80 | 1.92 | 1.80 |
| 81 | 5.60 | F 67% | 1.69 | 1.15 | 1.46 | 1.43 |
| 82 | 5.64 | F 80% | 0.89 | 2.02 | 1.20 | 1.37 |
| 83 | 5.79 | F 77% | 1.43 | 1.30 | 1.93 | 1.55 |
| 84 | 5.81 | F 92% | 2.10 | 1.50 | 3.02 | 2.21 |
| 85 | 5.87 | F 77% | 1.70 | 1.18 | 1.91 | 1.60 |
| 86 | 5.90 | F 58% | 2.30 | 1.03 | 1.38 | 1.57 |
| 87 | 5.95 | F 89% | 0.86 | 3.27 | 1.19 | 1.77 |
| 88 | 6.09 | F 72% | 1.88 | 1.42 | 1.34 | 1.55 |
| 89 | 6.15 | F 94% | 2.02 | 1.19 | 3.07 | 2.09 |
| 90 | 6.18 | F 87% | 2.77 | 0.97 | 2.33 | 2.02 |
| 91 | 6.21 | F 68% | 1.98 | 0.95 | 1.20 | 1.38 |
| 92 | 6.39 | F 92% | 1.46 | 0.51 | 1.52 | 1.16 |
| 93 | 6.46 | F 77% | 0.94 | 1.36 | 1.15 | 1.15 |
| 94 | 6.53 | F 80% | 1.06 | 1.24 | 1.26 | 1.19 |
| 95 | 6.61 | F 87% | 1.57 | 0.44 | 1.88 | 1.30 |
| 96 | 6.65 | F 74% | 1.25 | 0.65 | 1.41 | 1.10 |
| 97 | 6.68 | F 82% | 1.27 | 0.98 | 1.76 | 1.34 |
| 98 | 6.81 | F 75% | 1.12 | 0.80 | 1.22 | 1.04 |
| 99 | 6.97 | F 80% | 1.37 | 1.04 | 1.35 | 1.25 |
| 100 | 7.07 | F 83% | 1.20 | 1.28 | 1.32 | 1.27 |
| 101 | 7.14 | F 75% | 1.56 | 0.85 | 1.40 | 1.27 |
| 102 | 7.24 | F 72% | 0.99 | 0.96 | 1.18 | 1.04 |
| 103 | 7.33 | F 77% | 1.45 | 1.31 | 1.76 | 1.51 |
| 104 | 7.37 | F 75% | 1.34 | 1.48 | 1.69 | 1.51 |
| 105 | 7.46 | F 67% | 1.83 | 0.95 | 1.34 | 1.37 |
| 106 | 7.52 | F 87% | 1.57 | 2.62 | 0.76 | 1.65 |
| 107 | 7.53 | F 73% | 1.92 | 1.58 | 1.27 | 1.59 |
| 108 | 7.61 | F 60% | 1.85 | 3.69 | 1.21 | 2.25 |
| 109 | 7.64 | F 75% | 1.98 | 1.14 | 1.65 | 1.59 |
| 110 | 7.67 | F 79% | 1.45 | 1.33 | 1.58 | 1.45 |
| 111 | 7.77 | F 74% | 1.63 | 1.61 | 1.97 | 1.74 |
| 112 | 7.90 | F 95% | 0.39 | 2.41 | 2.63 | 1.81 |
| 113 | 7.94 | F 71% | 1.19 | 3.10 | 1.36 | 1.88 |
| 114 | 7.97 | F 91% | 0.92 | 1.93 | 0.92 | 1.26 |
| 115 | 7.98 | F 83% | 1.45 | 1.16 | 1.63 | 1.42 |
| 116 | 8.03 | F 96% | 0.58 | 2.63 | 2.69 | 1.97 |
| 117 | 8.11 | F 61% | 0.97 | 1.28 | 2.32 | 1.53 |
| 118 | 8.19 | F 95% | 1.16 | 1.86 | 0.92 | 1.32 |
| 119 | 8.20 | F 96% | 1.37 | 2.19 | 0.67 | 1.41 |
| 120 | 8.25 | F 70% | 1.24 | 1.80 | 1.56 | 1.53 |
| 121 | 8.38 | F 74% | 1.17 | 1.82 | 1.73 | 1.57 |
| 122 | 8.50 | F 84% | 1.33 | 1.90 | 1.29 | 1.51 |
| 123 | 8.50 | F 72% | 1.33 | 1.90 | 1.29 | 1.51 |
| 124 | 8.51 | F 97% | 1.38 | 2.28 | 0.68 | 1.45 |
| 125 | 8.60 | F 74% | 1.78 | 1.35 | 1.36 | 1.50 |
| 126 | 8.64 | F 79% | 1.14 | 0.95 | 1.52 | 1.20 |
| 127 | 8.75 | F 74% | 1.24 | 1.04 | 1.40 | 1.23 |
| 128 | 8.89 | F 72% | 1.27 | 1.12 | 1.15 | 1.18 |
| 129 | 8.92 | F 79% | 1.26 | 0.66 | 0.79 | 0.90 |
| 130 | 8.93 | F 84% | 1.91 | 2.68 | 1.14 | 1.91 |
| 131 | 9.00 | F 86% | 1.44 | 1.98 | 0.79 | 1.40 |
| 132 | 9.01 | F 82% | 1.35 | 1.07 | 1.71 | 1.38 |
| 133 | 9.16 | F 58% | 1.32 | 1.01 | 0.87 | 1.06 |
| 134 | 9.27 | F 52% | 1.36 | 1.09 | 0.83 | 1.09 |
| 135 | 9.39 | F 79% | 1.39 | 1.37 | 0.85 | 1.20 |
| 136 | 9.48 | F 62% | 0.95 | 2.31 | 0.36 | 1.21 |
| 137 | 9.49 | F 76% | 1.73 | 1.15 | 1.27 | 1.38 |
| 138 | 9.50 | F 73% | 1.32 | 2.76 | 0.78 | 1.62 |
| 139 | 9.62 | F 76% | 0.88 | 1.95 | 1.05 | 1.29 |
| 140 | 9.62 | F 90% | 0.88 | 1.95 | 1.05 | 1.29 |
| 141 | 9.69 | F 61% | 0.48 | 2.93 | 2.62 | 2.01 |
| 142 | 9.70 | F 90% | 1.57 | 1.22 | 0.47 | 1.08 |
| 143 | 9.85 | F 73% | 0.55 | 1.06 | 1.54 | 1.05 |
| 144 | 9.88 | F 66% | 1.59 | 2.49 | 0.64 | 1.57 |
| 145 | 9.89 | F 84% | 1.26 | 1.24 | 0.96 | 1.15 |
| 146 | 9.99 | F 65% | 0.42 | 2.64 | 2.68 | 1.91 |
| 147 | 10.08 | F 71% | 1.07 | 1.23 | 1.44 | 1.24 |
| 148 | 10.12 | F 83% | 1.11 | 1.33 | 1.24 | 1.23 |
| 149 | 10.15 | F 62% | 1.28 | 2.11 | 0.30 | 1.23 |
| 150 | 10.20 | F 73% | 1.54 | 1.90 | 0.75 | 1.40 |
| 151 | 10.26 | F 73% | 0.64 | 2.11 | 1.08 | 1.28 |
| 152 | 10.40 | F 87% | 1.23 | 1.10 | 1.41 | 1.25 |
| 153 | 10.52 | F 63% | 0.96 | 1.60 | 1.14 | 1.23 |
| 154 | 10.59 | F 81% | 0.58 | 1.42 | 1.53 | 1.18 |
| 155 | 10.65 | F 67% | 0.77 | 1.50 | 0.90 | 1.06 |
| 156 | 10.76 | F 73% | 0.94 | 1.36 | 1.04 | 1.12 |
| 157 | 10.83 | F 69% | 1.04 | 1.33 | 1.03 | 1.13 |
| 158 | 11.05 | F 66% | 0.97 | 1.42 | 1.37 | 1.26 |
| 159 | 11.05 | F 66% | 0.97 | 1.42 | 1.37 | 1.26 |
| 160 | 11.18 | F 82% | 0.92 | 1.07 | 0.33 | 0.77 |
| 161 | 11.27 | F 72% | 0.98 | 1.32 | 1.46 | 1.26 |
| 162 | 11.51 | F 89% | 0.73 | 1.24 | 2.07 | 1.35 |
| 163 | 11.59 | F 80% | 1.32 | 0.96 | 1.03 | 1.10 |
| 164 | 11.82 | F 82% | 1.39 | 0.87 | 1.35 | 1.20 |
| 165 | 11.92 | F 81% | 1.33 | 0.87 | 1.12 | 1.10 |
| 166 | 12.10 | F 64% | 1.03 | 0.71 | 1.06 | 0.93 |
| 167 | 12.27 | F 70% | 0.66 | 0.98 | 1.31 | 0.98 |
| 168 | 12.43 | F 63% | 1.03 | 1.27 | 1.24 | 1.18 |
| 169 | 12.73 | F 64% | 0.75 | 1.23 | 1.74 | 1.24 |
| 170 | 12.88 | F 65% | 0.91 | 1.16 | 0.99 | 1.02 |
| 171 | 12.99 | F 60% | 0.99 | 0.86 | 0.89 | 0.92 |
| 172 | 13.33 | F 60% | 0.90 | 0.74 | 1.33 | 0.99 |
| 173 | 14.09 | F 96% | 0.23 | 0.44 | 0.83 | 0.50 |
| 174 | 14.28 | F 99% | 0.39 | 0.26 | 0.99 | 0.55 |
| 175 | 15.34 | F 99% | 0.42 | 0.27 | 0.80 | 0.50 |
| 176 | 15.49 | F 88% | 0.32 | 0.31 | 0.81 | 0.48 |
| 177 | 15.81 | F 86% | 0.50 | 0.22 | 0.96 | 0.56 |
| 178 | 16.50 | F 96% | 0.58 | 0.18 | 1.48 | 0.75 |
| 179 | 16.51 | F 85% | 0.50 | 0.25 | 0.81 | 0.52 |
| 180 | 17.51 | F 87% | 0.58 | 0.18 | 1.27 | 0.68 |

Over the whole mesh, with the branches numbered by frequency at each wave vector:

| Branch | Range (THz) | Mean γ | Its standard deviation | Heat capacity at 300 K (k) | Mostly |
| --- | --- | --- | --- | --- | --- |
| 1 | 0.30 to 0.56 | −5.66 | 2.38 | 1.000 | Au 76% |
| 2 | 0.35 to 0.96 | −0.14 | 2.29 | 0.998 | Au 68% |
| 3 | 0.57 to 1.12 | −2.76 | 2.60 | 0.998 | Au 57% |
| 4 | 0.63 to 1.21 | 0.60 | 1.91 | 0.997 | Au 63% |
| 5 | 0.71 to 1.25 | 1.21 | 0.86 | 0.997 | Au 72% |
| 6 | 0.77 to 1.39 | 0.75 | 1.00 | 0.997 | Au 65% |
| 7 | 0.96 to 1.44 | 1.10 | 0.81 | 0.996 | Au 71% |
| 8 | 1.10 to 1.53 | 1.04 | 0.52 | 0.996 | Au 65% |
| 9 | 1.19 to 1.59 | 0.78 | 0.37 | 0.995 | Au 60% |
| 10 | 1.24 to 1.72 | 0.71 | 0.38 | 0.995 | Au 61% |
| 11 | 1.27 to 1.74 | 0.80 | 0.39 | 0.995 | Au 63% |
| 12 | 1.29 to 1.79 | 0.58 | 0.35 | 0.994 | Au 40% |
| 13 | 1.41 to 1.82 | 0.48 | 0.43 | 0.994 | Rb 42% |
| 14 | 1.46 to 1.86 | 0.17 | 0.82 | 0.994 | Rb 42% |
| 15 | 1.50 to 1.93 | 0.45 | 1.10 | 0.993 | Rb 44% |
| 16 | 1.56 to 2.05 | 0.83 | 0.71 | 0.992 | F 35% |
| 17 | 1.59 to 2.18 | 0.74 | 0.39 | 0.992 | Rb 32% |
| 18 | 1.63 to 2.28 | 1.13 | 0.60 | 0.991 | Rb 56% |
| 19 | 1.74 to 2.36 | 1.01 | 0.31 | 0.990 | Rb 52% |
| 20 | 1.78 to 2.44 | 0.91 | 0.47 | 0.990 | Rb 43% |
| 21 | 1.83 to 2.48 | 0.97 | 0.72 | 0.989 | Rb 49% |
| 22 | 1.85 to 2.55 | 1.19 | 0.24 | 0.989 | Rb 54% |
| 23 | 1.89 to 2.65 | 1.19 | 0.28 | 0.988 | Rb 56% |
| 24 | 1.99 to 2.72 | 1.17 | 0.29 | 0.988 | Rb 58% |
| 25 | 2.07 to 2.77 | 1.28 | 0.33 | 0.987 | Rb 60% |
| 26 | 2.12 to 2.79 | 1.17 | 0.36 | 0.986 | Rb 54% |
| 27 | 2.16 to 2.88 | 1.32 | 0.19 | 0.986 | Rb 54% |
| 28 | 2.24 to 2.91 | 1.15 | 0.25 | 0.985 | Rb 51% |
| 29 | 2.31 to 2.94 | 1.20 | 0.23 | 0.985 | Rb 51% |
| 30 | 2.35 to 3.09 | 1.16 | 0.27 | 0.984 | Rb 51% |
| 31 | 2.42 to 3.13 | 1.28 | 0.52 | 0.983 | Rb 60% |
| 32 | 2.43 to 3.16 | 1.19 | 0.28 | 0.982 | Rb 51% |
| 33 | 2.51 to 3.22 | 1.11 | 0.21 | 0.982 | Rb 42% |
| 34 | 2.59 to 3.28 | 1.30 | 0.16 | 0.981 | Rb 40% |
| 35 | 2.61 to 3.34 | 1.35 | 0.20 | 0.980 | Rb 37% |
| 36 | 2.67 to 3.44 | 1.27 | 0.17 | 0.980 | Rb 37% |
| 37 | 2.70 to 3.49 | 1.35 | 0.22 | 0.979 | F 33% |
| 38 | 2.81 to 3.58 | 1.12 | 0.27 | 0.978 | F 33% |
| 39 | 2.86 to 3.61 | 1.13 | 0.22 | 0.977 | F 36% |
| 40 | 2.93 to 3.69 | 1.04 | 0.24 | 0.976 | F 39% |
| 41 | 3.00 to 3.77 | 1.01 | 0.25 | 0.975 | F 40% |
| 42 | 3.09 to 3.86 | 0.98 | 0.21 | 0.974 | F 43% |
| 43 | 3.13 to 3.98 | 0.99 | 0.32 | 0.973 | F 43% |
| 44 | 3.21 to 4.05 | 0.93 | 0.35 | 0.972 | F 44% |
| 45 | 3.26 to 4.14 | 1.07 | 0.33 | 0.971 | F 43% |
| 46 | 3.32 to 4.16 | 1.04 | 0.39 | 0.970 | F 45% |
| 47 | 3.38 to 4.22 | 1.02 | 0.30 | 0.969 | F 45% |
| 48 | 3.47 to 4.26 | 0.97 | 0.23 | 0.968 | F 47% |
| 49 | 3.52 to 4.29 | 1.02 | 0.24 | 0.967 | F 48% |
| 50 | 3.57 to 4.37 | 1.08 | 0.20 | 0.966 | F 50% |
| 51 | 3.66 to 4.45 | 1.13 | 0.26 | 0.965 | F 50% |
| 52 | 3.74 to 4.49 | 1.19 | 0.26 | 0.964 | F 50% |
| 53 | 3.76 to 4.57 | 1.14 | 0.21 | 0.963 | F 51% |
| 54 | 3.85 to 4.61 | 1.37 | 0.26 | 0.962 | F 56% |
| 55 | 3.96 to 4.64 | 1.29 | 0.29 | 0.961 | F 54% |
| 56 | 3.98 to 4.67 | 1.33 | 0.24 | 0.960 | F 58% |
| 57 | 4.03 to 4.75 | 1.35 | 0.32 | 0.959 | F 59% |
| 58 | 4.12 to 4.80 | 1.43 | 0.41 | 0.958 | F 58% |
| 59 | 4.14 to 4.83 | 1.51 | 0.34 | 0.957 | F 58% |
| 60 | 4.17 to 4.85 | 1.75 | 0.45 | 0.956 | F 60% |
| 61 | 4.24 to 4.90 | 1.56 | 0.31 | 0.955 | F 57% |
| 62 | 4.30 to 5.03 | 1.54 | 0.32 | 0.953 | F 55% |
| 63 | 4.38 to 5.08 | 1.38 | 0.20 | 0.952 | F 60% |
| 64 | 4.44 to 5.17 | 1.46 | 0.29 | 0.951 | F 59% |
| 65 | 4.50 to 5.24 | 1.33 | 0.24 | 0.949 | F 58% |
| 66 | 4.62 to 5.31 | 1.38 | 0.31 | 0.948 | F 57% |
| 67 | 4.71 to 5.38 | 1.40 | 0.36 | 0.947 | F 60% |
| 68 | 4.80 to 5.44 | 1.38 | 0.26 | 0.945 | F 59% |
| 69 | 4.90 to 5.50 | 1.42 | 0.36 | 0.944 | F 59% |
| 70 | 4.92 to 5.56 | 1.36 | 0.29 | 0.942 | F 57% |
| 71 | 4.99 to 5.62 | 1.34 | 0.25 | 0.941 | F 59% |
| 72 | 5.05 to 5.70 | 1.43 | 0.37 | 0.940 | F 58% |
| 73 | 5.11 to 5.77 | 1.36 | 0.32 | 0.938 | F 58% |
| 74 | 5.18 to 5.84 | 1.24 | 0.26 | 0.937 | F 58% |
| 75 | 5.21 to 5.86 | 1.29 | 0.31 | 0.936 | F 60% |
| 76 | 5.25 to 5.92 | 1.27 | 0.23 | 0.935 | F 60% |
| 77 | 5.28 to 5.98 | 1.18 | 0.21 | 0.933 | F 60% |
| 78 | 5.38 to 6.11 | 1.32 | 0.14 | 0.931 | F 64% |
| 79 | 5.45 to 6.18 | 1.25 | 0.18 | 0.930 | F 72% |
| 80 | 5.51 to 6.24 | 1.37 | 0.18 | 0.928 | F 69% |
| 81 | 5.60 to 6.29 | 1.24 | 0.19 | 0.926 | F 69% |
| 82 | 5.68 to 6.35 | 1.31 | 0.15 | 0.925 | F 70% |
| 83 | 5.78 to 6.42 | 1.50 | 0.13 | 0.923 | F 70% |
| 84 | 5.82 to 6.45 | 1.41 | 0.24 | 0.922 | F 70% |
| 85 | 5.83 to 6.48 | 1.45 | 0.22 | 0.921 | F 73% |
| 86 | 5.92 to 6.55 | 1.42 | 0.19 | 0.919 | F 71% |
| 87 | 5.97 to 6.59 | 1.48 | 0.14 | 0.918 | F 76% |
| 88 | 6.02 to 6.62 | 1.48 | 0.14 | 0.917 | F 76% |
| 89 | 6.14 to 6.64 | 1.51 | 0.27 | 0.916 | F 81% |
| 90 | 6.17 to 6.68 | 1.49 | 0.18 | 0.915 | F 79% |
| 91 | 6.19 to 6.72 | 1.46 | 0.18 | 0.914 | F 79% |
| 92 | 6.36 to 6.75 | 1.33 | 0.09 | 0.912 | F 82% |
| 93 | 6.40 to 6.79 | 1.33 | 0.12 | 0.912 | F 81% |
| 94 | 6.46 to 6.81 | 1.28 | 0.13 | 0.911 | F 79% |
| 95 | 6.60 to 6.87 | 1.30 | 0.17 | 0.909 | F 78% |
| 96 | 6.62 to 6.93 | 1.34 | 0.13 | 0.907 | F 79% |
| 97 | 6.69 to 6.99 | 1.36 | 0.09 | 0.906 | F 79% |
| 98 | 6.75 to 7.03 | 1.32 | 0.10 | 0.904 | F 77% |
| 99 | 6.87 to 7.09 | 1.31 | 0.11 | 0.902 | F 78% |
| 100 | 6.94 to 7.14 | 1.33 | 0.11 | 0.901 | F 76% |
| 101 | 6.99 to 7.21 | 1.36 | 0.10 | 0.899 | F 76% |
| 102 | 7.04 to 7.26 | 1.34 | 0.11 | 0.897 | F 75% |
| 103 | 7.08 to 7.40 | 1.37 | 0.10 | 0.896 | F 77% |
| 104 | 7.12 to 7.50 | 1.34 | 0.10 | 0.894 | F 75% |
| 105 | 7.16 to 7.54 | 1.36 | 0.10 | 0.893 | F 74% |
| 106 | 7.26 to 7.55 | 1.43 | 0.14 | 0.891 | F 75% |
| 107 | 7.33 to 7.61 | 1.40 | 0.14 | 0.889 | F 74% |
| 108 | 7.38 to 7.64 | 1.49 | 0.22 | 0.888 | F 72% |
| 109 | 7.45 to 7.70 | 1.41 | 0.21 | 0.886 | F 73% |
| 110 | 7.54 to 7.76 | 1.36 | 0.20 | 0.884 | F 74% |
| 111 | 7.62 to 7.89 | 1.41 | 0.16 | 0.882 | F 75% |
| 112 | 7.68 to 7.92 | 1.40 | 0.18 | 0.879 | F 79% |
| 113 | 7.73 to 7.98 | 1.48 | 0.15 | 0.878 | F 79% |
| 114 | 7.79 to 8.02 | 1.46 | 0.14 | 0.877 | F 79% |
| 115 | 7.85 to 8.06 | 1.44 | 0.15 | 0.875 | F 79% |
| 116 | 7.90 to 8.14 | 1.44 | 0.22 | 0.874 | F 82% |
| 117 | 7.96 to 8.19 | 1.40 | 0.15 | 0.872 | F 77% |
| 118 | 8.03 to 8.25 | 1.40 | 0.17 | 0.870 | F 82% |
| 119 | 8.09 to 8.30 | 1.45 | 0.14 | 0.868 | F 78% |
| 120 | 8.12 to 8.33 | 1.39 | 0.14 | 0.867 | F 79% |
| 121 | 8.26 to 8.43 | 1.40 | 0.17 | 0.864 | F 77% |
| 122 | 8.34 to 8.49 | 1.40 | 0.13 | 0.862 | F 79% |
| 123 | 8.43 to 8.53 | 1.42 | 0.19 | 0.860 | F 82% |
| 124 | 8.48 to 8.57 | 1.50 | 0.15 | 0.858 | F 81% |
| 125 | 8.52 to 8.65 | 1.47 | 0.12 | 0.857 | F 81% |
| 126 | 8.58 to 8.72 | 1.41 | 0.10 | 0.855 | F 79% |
| 127 | 8.63 to 8.82 | 1.43 | 0.15 | 0.853 | F 78% |
| 128 | 8.68 to 8.87 | 1.41 | 0.10 | 0.851 | F 78% |
| 129 | 8.72 to 8.94 | 1.44 | 0.10 | 0.849 | F 78% |
| 130 | 8.80 to 8.98 | 1.43 | 0.10 | 0.848 | F 77% |
| 131 | 8.85 to 9.02 | 1.45 | 0.10 | 0.846 | F 77% |
| 132 | 8.92 to 9.10 | 1.49 | 0.17 | 0.844 | F 77% |
| 133 | 8.99 to 9.20 | 1.42 | 0.17 | 0.841 | F 73% |
| 134 | 9.04 to 9.28 | 1.49 | 0.16 | 0.839 | F 71% |
| 135 | 9.10 to 9.43 | 1.53 | 0.14 | 0.837 | F 75% |
| 136 | 9.12 to 9.48 | 1.50 | 0.14 | 0.835 | F 73% |
| 137 | 9.18 to 9.57 | 1.47 | 0.11 | 0.832 | F 74% |
| 138 | 9.25 to 9.62 | 1.38 | 0.16 | 0.831 | F 74% |
| 139 | 9.34 to 9.69 | 1.37 | 0.13 | 0.829 | F 74% |
| 140 | 9.43 to 9.72 | 1.32 | 0.10 | 0.827 | F 76% |
| 141 | 9.46 to 9.77 | 1.39 | 0.16 | 0.825 | F 76% |
| 142 | 9.50 to 9.81 | 1.43 | 0.15 | 0.823 | F 74% |
| 143 | 9.53 to 9.90 | 1.48 | 0.12 | 0.821 | F 71% |
| 144 | 9.55 to 9.98 | 1.42 | 0.15 | 0.818 | F 70% |
| 145 | 9.67 to 10.07 | 1.42 | 0.13 | 0.816 | F 68% |
| 146 | 9.73 to 10.12 | 1.44 | 0.16 | 0.814 | F 68% |
| 147 | 9.77 to 10.16 | 1.34 | 0.13 | 0.811 | F 67% |
| 148 | 9.92 to 10.22 | 1.35 | 0.09 | 0.809 | F 74% |
| 149 | 9.98 to 10.30 | 1.42 | 0.09 | 0.806 | F 73% |
| 150 | 10.11 to 10.34 | 1.39 | 0.11 | 0.804 | F 75% |
| 151 | 10.20 to 10.41 | 1.34 | 0.10 | 0.802 | F 74% |
| 152 | 10.24 to 10.48 | 1.29 | 0.13 | 0.800 | F 70% |
| 153 | 10.27 to 10.56 | 1.32 | 0.12 | 0.797 | F 71% |
| 154 | 10.35 to 10.64 | 1.30 | 0.11 | 0.795 | F 74% |
| 155 | 10.46 to 10.75 | 1.34 | 0.15 | 0.792 | F 73% |
| 156 | 10.49 to 10.86 | 1.30 | 0.16 | 0.790 | F 71% |
| 157 | 10.55 to 10.98 | 1.34 | 0.19 | 0.787 | F 71% |
| 158 | 10.64 to 11.14 | 1.29 | 0.22 | 0.783 | F 71% |
| 159 | 10.76 to 11.20 | 1.32 | 0.24 | 0.779 | F 72% |
| 160 | 10.86 to 11.32 | 1.26 | 0.18 | 0.775 | F 72% |
| 161 | 10.92 to 11.53 | 1.24 | 0.08 | 0.768 | F 80% |
| 162 | 10.96 to 11.58 | 1.26 | 0.14 | 0.766 | F 82% |
| 163 | 11.10 to 11.82 | 1.11 | 0.09 | 0.760 | F 79% |
| 164 | 11.21 to 11.94 | 1.11 | 0.07 | 0.756 | F 77% |
| 165 | 11.25 to 12.08 | 1.05 | 0.04 | 0.753 | F 73% |
| 166 | 11.38 to 12.23 | 1.09 | 0.10 | 0.748 | F 72% |
| 167 | 11.45 to 12.42 | 0.99 | 0.11 | 0.741 | F 68% |
| 168 | 11.68 to 12.61 | 0.96 | 0.09 | 0.736 | F 70% |
| 169 | 11.92 to 12.81 | 0.94 | 0.10 | 0.727 | F 73% |
| 170 | 12.02 to 12.96 | 0.96 | 0.07 | 0.722 | F 70% |
| 171 | 12.13 to 13.19 | 0.97 | 0.05 | 0.714 | F 62% |
| 172 | 12.26 to 13.75 | 0.89 | 0.06 | 0.707 | F 61% |
| 173 | 13.36 to 14.23 | 0.44 | 0.05 | 0.679 | F 97% |
| 174 | 13.75 to 14.39 | 0.58 | 0.02 | 0.669 | F 98% |
| 175 | 14.55 to 15.36 | 0.50 | 0.01 | 0.637 | F 99% |
| 176 | 15.01 to 15.54 | 0.45 | 0.03 | 0.623 | F 88% |
| 177 | 15.38 to 15.80 | 0.58 | 0.02 | 0.611 | F 86% |
| 178 | 15.66 to 16.43 | 0.75 | 0.04 | 0.596 | F 97% |
| 179 | 15.79 to 16.63 | 0.52 | 0.03 | 0.591 | F 86% |
| 180 | 16.80 to 17.52 | 0.74 | 0.03 | 0.556 | F 87% |

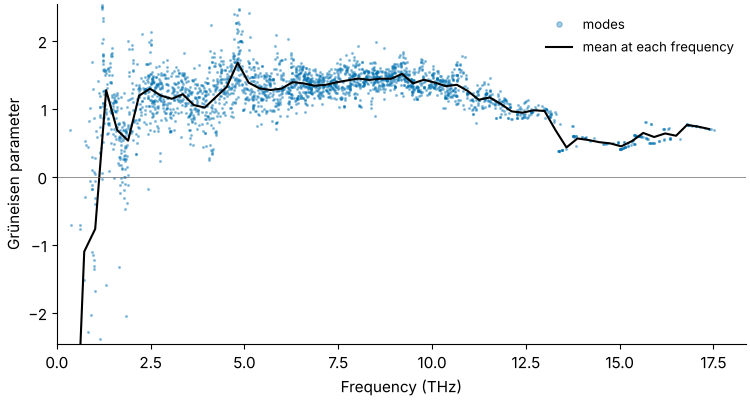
The volume Grüneisen parameters of 2,500 modes of S5 picked at random from the mesh, of which 28 lie outside the plot. A positive one softens as the crystal swells. Modes with a negative one hold 2.8% of the heat capacity at 300 K.

#### Expansion to first order

Warming at a fixed cell builds up a thermal pressure, positive in compression, whose slope with temperature is Σ c·γᵢ/V over the modes, where c is a mode's heat capacity. Letting the cell yield turns that into α = S·Σ c·γ/V. At 300 K, Cv = 2.6743 k per atom and V = 16.346 Å³ per atom, so Cv/V = 2.2588 MPa/K.

| Direction | γ, weighted by heat capacity | Thermal pressure's slope (MPa/K) | α (10⁻⁶/K) |
| --- | --- | --- | --- |
| xx | 1.119 | 2.527 | 19.37 |
| yy | 1.391 | 3.142 | 24.77 |
| zz | 0.950 | 2.146 | 6.63 |
| yz | 0.000 | 0.000 | 0.00 |
| xz | 0.034 | 0.076 | 4.08 |
| xy | 0.000 | 0.000 | 0.00 |

The first three add up to a volume coefficient of 50.8×10⁻⁶/K, and the shears are engineering strains. The tensor's principal values are 6.3, 19.7, 24.8×10⁻⁶/K. Zero-point motion alone swells the static cell by 0.97% in volume. The heat capacity at constant pressure adds T·V·α·C·α, which is 0.0502 k per atom at 300 K.

| T (K) | γ = αBV/Cv | α along a (10⁻⁶/K) | along b | along c | α volume | Volume over the static one (%) | Cp (J/(K mol of atoms)) |
| --- | --- | --- | --- | --- | --- | --- | --- |
| 30 | 0.402 | 0.00 | 7.73 | −5.66 | 2.15 | 0.968 | 2.700 |
| 40 | 0.644 | 1.66 | 9.02 | −5.46 | 5.31 | 0.971 | 4.156 |
| 50 | 0.789 | 3.43 | 10.19 | −4.89 | 8.83 | 0.978 | 5.645 |
| 75 | 0.978 | 7.57 | 13.15 | −2.82 | 18.01 | 1.012 | 9.296 |
| 100 | 1.062 | 10.86 | 15.98 | −0.67 | 26.27 | 1.068 | 12.511 |
| 125 | 1.102 | 13.30 | 18.33 | 1.14 | 32.87 | 1.142 | 15.107 |
| 150 | 1.123 | 15.07 | 20.15 | 2.57 | 37.89 | 1.231 | 17.125 |
| 200 | 1.141 | 17.32 | 22.55 | 4.55 | 44.52 | 1.438 | 19.879 |
| 250 | 1.148 | 18.60 | 23.93 | 5.76 | 48.39 | 1.671 | 21.563 |
| 300 | 1.151 | 19.37 | 24.77 | 6.53 | 50.77 | 1.920 | 22.653 |
| 350 | 1.152 | 19.87 | 25.31 | 7.04 | 52.32 | 2.178 | 23.401 |
| 400 | 1.153 | 20.20 | 25.67 | 7.39 | 53.37 | 2.442 | 23.944 |
| 450 | 1.153 | 20.44 | 25.93 | 7.64 | 54.12 | 2.711 | 24.356 |
| 500 | 1.153 | 20.62 | 26.12 | 7.83 | 54.67 | 2.983 | 24.684 |
| 600 | 1.154 | 20.85 | 26.37 | 8.08 | 55.40 | 3.534 | 25.180 |
| 700 | 1.154 | 20.99 | 26.52 | 8.23 | 55.84 | 4.090 | 25.555 |
| 800 | 1.154 | 21.08 | 26.62 | 8.34 | 56.14 | 4.650 | 25.862 |
| 900 | 1.154 | 21.15 | 26.69 | 8.41 | 56.34 | 5.212 | 26.129 |
| 1000 | 1.154 | 21.19 | 26.74 | 8.46 | 56.49 | 5.777 | 26.370 |

Under 30 K the mesh is too coarse for the few modes that count.

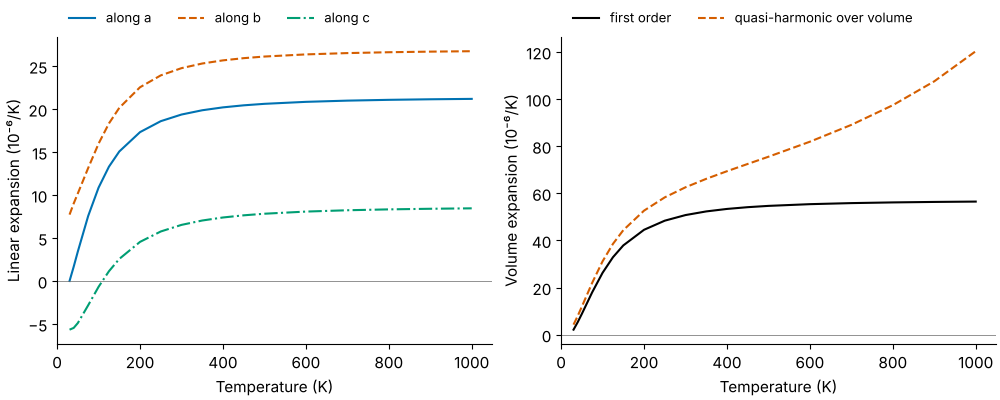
The coefficients of thermal expansion of S5, along the conventional cell's axes to first order (left) and of its volume (right). The quasi-harmonic curve ends where its least free energy leaves the volumes in the fit, or at 1,000 K.

#### The quasi-harmonic approximation over volume

At each of these volumes the cell's shape and the atoms were relaxed in the static potential, and the phonons were calculated again. Energies are in meV per atom, the static one being measured from the static minimum.

| Change (%) | Volume (Å³/atom) | Static energy | Static pressure (GPa) | Lowest mode (THz) | Mean (THz) | Phonons' free energy at 0 K | 300 K | 600 K | 900 K | In the fit |
| --- | --- | --- | --- | --- | --- | --- | --- | --- | --- | --- |
| −3.5 | 15.774 | 3.44 | 1.998 | 0.37i | 7.004 | 43.46 | −0.46 | −115.63 | −269.56 | no |
| −2.0 | 16.019 | 1.09 | 1.088 | 0.28 | 6.878 | 42.67 | −2.48 | −119.82 | −276.16 | yes |
| −1.0 | 16.183 | 0.27 | 0.527 | 0.30 | 6.792 | 42.13 | −3.51 | −121.72 | −278.96 | yes |
| 0.0 | 16.346 | 0.00 | 0.000 | 0.29 | 6.708 | 41.61 | −4.58 | −123.69 | −281.86 | yes |
| 1.0 | 16.510 | 0.26 | −0.498 | 0.30 | 6.628 | 41.12 | −5.55 | −125.48 | −284.50 | yes |
| 2.0 | 16.673 | 1.01 | −0.966 | 0.30 | 6.548 | 40.62 | −6.61 | −127.45 | −287.41 | yes |
| 3.5 | 16.918 | 2.99 | −1.614 | 0.30 | 6.431 | 39.89 | −8.23 | −130.46 | −291.87 | yes |
| 5.0 | 17.163 | 5.92 | −2.203 | 0.29 | 6.318 | 39.20 | −9.83 | −133.46 | −296.30 | yes |
| 7.0 | 17.490 | 11.14 | −2.901 | 0.29 | 6.174 | 38.30 | −11.99 | −137.54 | −302.36 | yes |
| 9.5 | 17.899 | 19.51 | −3.639 | 0.27 | 6.004 | 37.25 | −14.74 | −142.76 | −310.10 | yes |

Modes that are imaginary or under 0.1 THz are left out of the sums, and take their entropy with them. So the fit uses the longest run of volumes round the static one in which a real lowest mode keeps a third of its frequency, the share that is left out changes by under 0.05%, the cell relaxed, and the results lie on smooth curves.

The static energy is fitted by a third-order Birch–Murnaghan curve, which gives the calculated pressures within 0.02 GPa, and the phonons' free energy by a parabola, which misses it at 300 K by at most 0.036 meV per atom. Their sum F is least at the equilibrium volume. There B = V·∂²F/∂V², α = (∂s/∂V)/B with s the entropy, and Cp = Cv + T·V·B·α².

| T (K) | Volume (Å³/atom) | B (GPa) | α volume (10⁻⁶/K) | The same to first order | Cp (J/(K mol of atoms)) |
| --- | --- | --- | --- | --- | --- |
| 0 | 16.5066 | 49.9 | 0.0 | 0.0 | 0.000 |
| 50 | 16.5099 | 49.6 | 11.9 | 8.8 | 5.736 |
| 75 | 16.5169 | 49.3 | 22.0 | 18.0 | 9.441 |
| 100 | 16.5277 | 48.9 | 31.1 | 26.3 | 12.685 |
| 125 | 16.5423 | 48.5 | 38.5 | 32.9 | 15.293 |
| 150 | 16.5597 | 48.0 | 44.4 | 37.9 | 17.316 |
| 200 | 16.6001 | 47.1 | 52.6 | 44.5 | 20.075 |
| 250 | 16.6461 | 46.0 | 58.3 | 48.4 | 21.771 |
| 300 | 16.6964 | 45.0 | 62.6 | 50.8 | 22.885 |
| 350 | 16.7505 | 43.9 | 66.1 | 52.3 | 23.670 |
| 400 | 16.8073 | 42.8 | 69.4 | 53.4 | 24.262 |
| 450 | 16.8670 | 41.7 | 72.5 | 54.1 | 24.737 |
| 500 | 16.9295 | 40.5 | 75.5 | 54.7 | 25.142 |
| 600 | 17.0630 | 38.2 | 81.9 | 55.4 | 25.845 |
| 700 | 17.2096 | 35.8 | 89.0 | 55.8 | 26.508 |
| 800 | 17.3703 | 33.3 | 97.4 | 56.1 | 27.210 |
| 900 | 17.5489 | 30.6 | 107.5 | 56.3 | 28.020 |
| 1000 | 17.7496 | 27.8 | 120.3 | 56.5 | 29.017 |

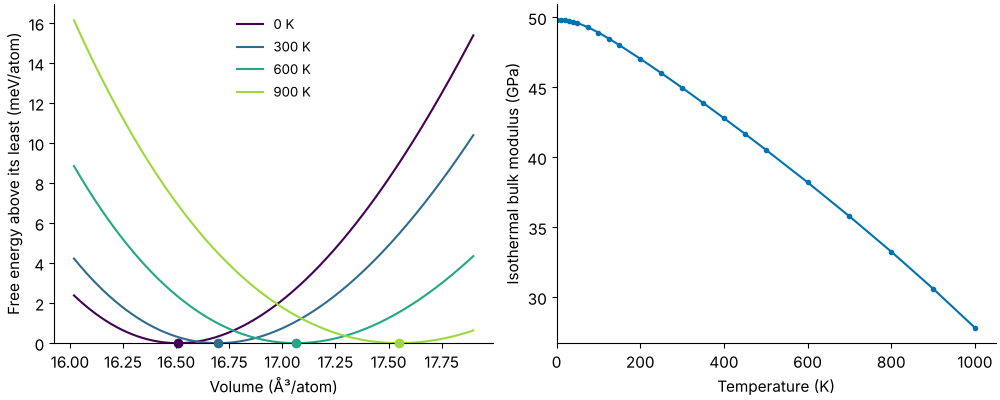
The fitted quasi-harmonic free energy of S5 against volume, each curve measured from its own lowest value, with a dot on each minimum that lies inside the range (left). The bulk modulus is the curvature at the minimum (right).

#### Error bars

The first-order calculation was repeated with a supercell of 1200 atoms, a mesh of 14×4×2 and strains of ±1.0%. Its lowest mode is 0.33 THz. At 300 K the two runs give the following.

| Run | α along a (10⁻⁶/K) | along b | along c | α volume | γ = αBV/Cv | Static B (GPa) | Cp (J/(K mol of atoms)) | Entropy (J/(K mol of atoms)) |
| --- | --- | --- | --- | --- | --- | --- | --- | --- |
| Main | 19.37 | 24.77 | 6.53 | 50.77 | 1.15 | 51.19 | 22.65 | 29.37 |
| Repeated | 23.01 | 15.56 | 9.61 | 48.27 | 1.09 | 51.23 | 22.60 | 29.38 |

The fit over volume was repeated without an outer volume.

| Fit | B (GPa) | α volume (10⁻⁶/K) |
| --- | --- | --- |
| All volumes | 44.98 | 62.56 |
| Without the smallest | 45.02 | 62.43 |
| Without the largest | 44.91 | 62.68 |

| Value | Source | Arithmetic | Change |
| --- | --- | --- | --- |
| Volume expansion, first order (10⁻⁶/K) | supercell, mesh and strain | 48.27 − 50.77 | −2.50 |
| Volume expansion, first order (10⁻⁶/K) | the two theories | 62.56 − 50.77 | 11.79 |
| Volume expansion, quasi-harmonic over volume (10⁻⁶/K) | the two theories | 50.77 − 62.56 | −11.79 |
| Volume expansion, quasi-harmonic over volume (10⁻⁶/K) | the fit's range | 62.43 − 62.56 | −0.13 |
| Grüneisen parameter, αBV/Cv | supercell, mesh and strain | 1.09 − 1.15 | −0.06 |
| Grüneisen parameter, αBV/Cv | the two theories | 11.79 × 0.0227, which is BV/Cv in 10⁶ K | 0.27 |
| Cp (J/(K mol of atoms)) | supercell, mesh and strain | 22.60 − 22.65 | −0.05 |
| Cp (J/(K mol of atoms)) | the expansion's bar | 2 × 12.05/50.77 × 0.42, which is Cp − Cv | 0.20 |
| Vibrational entropy (J/(K mol of atoms)) | supercell, mesh and strain | 29.38 − 29.37 | 0.01 |
| Static bulk modulus (GPa) | supercell, mesh and strain | 51.23 − 51.19 | 0.04 |
| Bulk modulus, quasi-harmonic over volume (GPa) | the fit's range | 44.91 − 44.98 | −0.07 |

A value's bar is the root of the sum of the squares of its changes, and at least one in the last place that is printed.

### The polymorph's values

| At 300 K | Value | Error bar | The bar covers |
| --- | --- | --- | --- |
| Volume expansion, first order (10⁻⁶/K) | 50.8 | ±12.1 | supercell, mesh and strain; the two theories |
| Volume expansion, quasi-harmonic over volume (10⁻⁶/K) | 62.6 | ±11.8 | the two theories; the fit's range |
| Grüneisen parameter, αBV/Cv | 1.15 | ±0.28 | supercell, mesh and strain; the two theories |
| Cp (J/(K mol of atoms)) | 22.65 | ±0.21 | supercell, mesh and strain; the expansion's bar |
| Vibrational entropy (J/(K mol of atoms)) | 29.37 | ±0.01 | supercell, mesh and strain |
| Static bulk modulus (GPa) | 51.2 | ±0.1 | supercell, mesh and strain |
| Bulk modulus, quasi-harmonic over volume (GPa) | 45.0 | ±0.1 | the fit's range |
| Cp (J/(g K)) | 0.534 | ±0.005 | supercell, mesh and strain; the expansion's bar |
| Debye temperature of the hot limit, from the mean square frequency (K) | 473 | not calculated | nothing |

The linear expansion of S5 at 300 K, to first order and in 10⁻⁶/K, is:

| Run | Along a | Along b | Along c | Least principal value | Middle | Greatest |
| --- | --- | --- | --- | --- | --- | --- |
| Main | 19.4 | 24.8 | 6.5 | 6.3 | 19.7 | 24.8 |
| Repeated with other settings | 23.0 | 15.6 | 9.6 | 9.4 | 15.6 | 23.3 |

As a test, six supercells were drawn from the harmonic phonons' own distribution of displacements, with zero-point motion. This is the rms force that the harmonic constants miss in them, as a share of the whole, at the first of 100, 300 and 600 K where it passes 40%. The test's supercell is smaller than the phonons', and has harmonic constants of its own. A large share need not shift an element's mean frequency much.

| T (K) | All atoms of S5 | F | K | Ca | Rb | Au |
| --- | --- | --- | --- | --- | --- | --- |
| 300 | 36% | 36% | 40% | 36% | 34% | 33% |
| 600 | 47% | 48% | 56% | 47% | 52% | 40% |

No bar covers anharmonicity beyond the quasi-harmonic level or the functional's error. In S5 47% of the rms force at 600 K isn't harmonic, so its values at that temperature and above are rough. For K in S5 40% of the rms force isn't harmonic at 300 K, so that element's motion is rough from there. No separate long-range electric term is added to the phonons, so the splitting of longitudinal from transverse optical modes is missing at Γ and rough near it. Values above room temperature assume that the phase survives.

## Thermal conductivity of the lattice of polymorph S5

The phonons here are calculated in the learned interatomic potential that was used for the structure search.

Phonons carry heat in two ways. Each mode travels as a particle until it is scattered, which gives κ = Σ c·v·v·τ/V from its heat capacity c, group velocity v and lifetime τ. Where branches lie closer together than their widths, heat also passes between them like a wave. That second part, the coherence, comes from the terms of the Green–Kubo formula that join two different branches at one wave vector, each weighted by a Lorentzian of their difference in frequency with the sum of their widths. It is negligible in simple crystals, but its share grows with temperature, and it can dominate in large or soft cells. Both need the modes' widths, and so the cubic part of the energy.

### Polymorph S5

The structure (60 atoms in the primitive cell) is at rest in the potential, and its harmonic constants come from a supercell of 2940 atoms.

#### How anharmonic it is

Six supercells were drawn at each temperature from the harmonic phonons' own distribution of displacements, with zero-point motion and without modes under 0.3 THz. The measure is the rms of the force that the harmonic constants miss, over the rms of the whole force. The test's supercell is smaller than the phonons', and has harmonic constants of its own. Perturbation theory is taken here to be rough where that passes 0.4.

| T (K) | All atoms | F | K | Ca | Rb | Au |
| --- | --- | --- | --- | --- | --- | --- |
| 100 | 0.225 | 0.226 | 0.248 | 0.232 | 0.217 | 0.211 |
| 300 | 0.355 | 0.359 | 0.404 | 0.355 | 0.344 | 0.332 |
| 600 | 0.473 | 0.476 | 0.557 | 0.475 | 0.518 | 0.398 |

#### Third-order force constants

Each atom of the primitive cell was moved by ±0.03 Å along each axis, together with each atom within 5.59 Å of it, in a supercell of 240 atoms. That took 95,832 supercells. From the force F on a third atom, Φ = −[F(+,+) − F(+,−) − F(−,+) + F(−,−)]/(4h²), where h is the step. The constants were kept for the 58,170 ordered sets of three atoms, the first in the primitive cell, that all lie within that range of one another. They should not depend on the order of the three, and averaging over the orders changed them by 0.69%. They should also sum to zero over any one atom, since moving the whole crystal costs nothing. The cut-off breaks that rule slightly, and restoring it changed them by 0.76%.

#### Widths

A mode decays into two others, or merges with one, at a rate given by the golden rule, and its width is that rate over 2π. The sum runs over a mesh of 99 wave vectors, of which 30 are distinct, with tetrahedra for the conservation of energy. Natural isotopes add a width that doesn't depend on temperature. Widths here are full widths in THz, and a lifetime is τ = 1/(2π × width). These are the optical modes at Γ. The rule fails for a mode that is wider than its frequency, and overstates the isotopes' width in a flat branch. No separate long-range electric term is added to the phonons, so the splitting of longitudinal from transverse optical modes is missing at Γ and rough near it.

| Mode | THz | Width at 100 K | 300 K | 600 K | From isotopes | Lifetime at 300 K (ps) |
| --- | --- | --- | --- | --- | --- | --- |
| 4 | 0.62 | 0.0183 | 0.0604 | 0.1223 | 0.0000 | 2.63 |
| 5 | 0.82 | 0.0116 | 0.0427 | 0.0874 | 0.0000 | 3.73 |
| 6 | 0.88 | 0.0128 | 0.0442 | 0.0900 | 0.0000 | 3.60 |
| 7 | 0.89 | 0.1230 | 0.3705 | 0.7415 | 0.0000 | 0.430 |
| 8 | 0.92 | 0.5713 | overdamped | overdamped | 0.0000 | overdamped |
| 9 | 1.20 | 0.0191 | 0.0673 | 0.1374 | 0.0000 | 2.36 |
| 10 | 1.29 | 0.0128 | 0.0455 | 0.0930 | 0.0000 | 3.50 |
| 11 | 1.30 | 0.0255 | 0.0861 | 0.1750 | 0.0000 | 1.85 |
| 12 | 1.37 | 0.0629 | 0.2016 | 0.4066 | 0.0000 | 0.789 |
| 13 | 1.45 | 0.0200 | 0.0728 | 0.1490 | 0.0000 | 2.19 |
| 14 | 1.47 | 0.0239 | 0.0859 | 0.1755 | 0.0000 | 1.85 |
| 15 | 1.52 | 0.1143 | 0.3535 | 0.7106 | 0.0000 | 0.450 |
| 16 | 1.58 | 0.0196 | 0.0721 | 0.1477 | 0.0001 | 2.21 |
| 17 | 1.63 | 0.0158 | 0.0567 | 0.1164 | 0.0000 | 2.80 |
| 18 | 1.78 | 0.0290 | 0.1043 | 0.2136 | 0.0004 | 1.52 |
| 19 | 1.78 | 0.0285 | 0.1119 | 0.2311 | 0.0001 | 1.42 |
| 20 | 1.78 | 0.0248 | 0.0911 | 0.1869 | 0.0002 | 1.74 |
| 21 | 1.82 | 0.0802 | 0.2655 | 0.5377 | 0.0001 | 0.599 |
| 22 | 1.85 | 0.0762 | 0.2587 | 0.5255 | 0.0001 | 0.615 |
| 23 | 1.89 | 0.0306 | 0.1079 | 0.2204 | 0.0001 | 1.47 |
| 24 | 1.98 | 0.0248 | 0.0885 | 0.1813 | 0.0001 | 1.80 |
| 25 | 2.09 | 0.0192 | 0.0729 | 0.1503 | 0.0001 | 2.18 |
| 26 | 2.13 | 0.0459 | 0.1601 | 0.3268 | 0.0001 | 0.994 |
| 27 | 2.14 | 0.0226 | 0.0903 | 0.1871 | 0.0003 | 1.76 |
| 28 | 2.26 | 0.0790 | 0.2505 | 0.5054 | 0.0002 | 0.635 |
| 29 | 2.29 | 0.0899 | 0.2888 | 0.5841 | 0.0001 | 0.551 |
| 30 | 2.33 | 0.0283 | 0.1097 | 0.2266 | 0.0003 | 1.45 |
| 31 | 2.41 | 0.0231 | 0.0943 | 0.1955 | 0.0004 | 1.68 |
| 32 | 2.42 | 0.0402 | 0.1377 | 0.2803 | 0.0004 | 1.15 |
| 33 | 2.61 | 0.0460 | 0.1638 | 0.3354 | 0.0003 | 0.970 |
| 34 | 2.69 | 0.0385 | 0.1392 | 0.2850 | 0.0003 | 1.14 |
| 35 | 2.72 | 0.0303 | 0.1123 | 0.2304 | 0.0002 | 1.41 |
| 36 | 2.75 | 0.0723 | 0.2481 | 0.5050 | 0.0003 | 0.641 |
| 37 | 2.81 | 0.0596 | 0.2016 | 0.4099 | 0.0002 | 0.788 |
| 38 | 2.85 | 0.0420 | 0.1661 | 0.3444 | 0.0002 | 0.957 |
| 39 | 2.88 | 0.4645 | 1.3994 | 2.8031 | 0.0003 | 0.114 |
| 40 | 2.92 | 0.0525 | 0.2018 | 0.4169 | 0.0002 | 0.788 |
| 41 | 3.00 | 0.0407 | 0.1463 | 0.2995 | 0.0003 | 1.09 |
| 42 | 3.00 | 0.0586 | 0.2020 | 0.4115 | 0.0003 | 0.787 |
| 43 | 3.17 | 0.0402 | 0.1412 | 0.2880 | 0.0005 | 1.12 |
| 44 | 3.19 | 0.0304 | 0.1091 | 0.2239 | 0.0005 | 1.45 |
| 45 | 3.33 | 0.0221 | 0.0860 | 0.1781 | 0.0003 | 1.84 |
| 46 | 3.35 | 0.1045 | 0.3453 | 0.6998 | 0.0003 | 0.461 |
| 47 | 3.44 | 0.2206 | 0.6812 | 1.3702 | 0.0004 | 0.233 |
| 48 | 3.48 | 0.0400 | 0.1667 | 0.3480 | 0.0002 | 0.954 |
| 49 | 3.51 | 0.2307 | 0.7103 | 1.4288 | 0.0003 | 0.224 |
| 50 | 3.55 | 0.0341 | 0.1432 | 0.2991 | 0.0003 | 1.11 |
| 51 | 3.66 | 0.0725 | 0.2441 | 0.4966 | 0.0005 | 0.651 |
| 52 | 3.68 | 0.0333 | 0.1315 | 0.2732 | 0.0005 | 1.21 |
| 53 | 3.78 | 0.1296 | 0.4205 | 0.8511 | 0.0006 | 0.378 |
| 54 | 3.82 | 0.1185 | 0.3851 | 0.7795 | 0.0006 | 0.413 |
| 55 | 3.97 | 0.0268 | 0.1062 | 0.2206 | 0.0008 | 1.49 |
| 56 | 4.08 | 0.1186 | 0.3863 | 0.7821 | 0.0006 | 0.411 |
| 57 | 4.12 | 0.1686 | 0.5400 | 1.0893 | 0.0000 | 0.295 |
| 58 | 4.15 | 0.2591 | 0.7813 | 1.5677 | 0.0004 | 0.204 |
| 59 | 4.20 | 0.3037 | 0.9144 | 1.8333 | 0.0003 | 0.174 |
| 60 | 4.32 | 0.1529 | 0.4992 | 1.0124 | 0.0005 | 0.319 |
| 61 | 4.37 | 0.1328 | 0.4238 | 0.8558 | 0.0003 | 0.375 |
| 62 | 4.42 | 0.0971 | 0.3792 | 0.7835 | 0.0006 | 0.419 |
| 63 | 4.48 | 0.1884 | 0.5926 | 1.1957 | 0.0006 | 0.268 |
| 64 | 4.57 | 0.1056 | 0.3475 | 0.7066 | 0.0007 | 0.457 |
| 65 | 4.60 | 0.0682 | 0.2676 | 0.5544 | 0.0009 | 0.593 |
| 66 | 4.63 | 0.0978 | 0.3369 | 0.6884 | 0.0006 | 0.472 |
| 67 | 4.71 | 0.0747 | 0.2472 | 0.5022 | 0.0007 | 0.642 |
| 68 | 4.80 | 0.1851 | 0.5764 | 1.1625 | 0.0007 | 0.276 |
| 69 | 4.93 | 0.1974 | 0.6077 | 1.2210 | 0.0012 | 0.261 |
| 70 | 4.97 | 0.1145 | 0.3722 | 0.7552 | 0.0014 | 0.426 |
| 71 | 5.07 | 0.1281 | 0.4096 | 0.8288 | 0.0005 | 0.388 |
| 72 | 5.08 | 0.1435 | 0.5173 | 1.0598 | 0.0008 | 0.307 |
| 73 | 5.15 | 0.1011 | 0.3766 | 0.7757 | 0.0003 | 0.422 |
| 74 | 5.16 | 0.1218 | 0.3958 | 0.8029 | 0.0005 | 0.402 |
| 75 | 5.19 | 0.1020 | 0.3317 | 0.6728 | 0.0007 | 0.479 |
| 76 | 5.21 | 0.0910 | 0.3553 | 0.7355 | 0.0004 | 0.447 |
| 77 | 5.26 | 0.0950 | 0.3045 | 0.6165 | 0.0010 | 0.521 |
| 78 | 5.42 | 0.1207 | 0.4070 | 0.8276 | 0.0001 | 0.391 |
| 79 | 5.44 | 0.1052 | 0.3402 | 0.6898 | 0.0007 | 0.467 |
| 80 | 5.50 | 0.0988 | 0.3221 | 0.6534 | 0.0004 | 0.493 |
| 81 | 5.60 | 0.2157 | 0.6666 | 1.3445 | 0.0005 | 0.239 |
| 82 | 5.64 | 0.1103 | 0.4168 | 0.8609 | 0.0005 | 0.381 |
| 83 | 5.79 | 0.1292 | 0.4227 | 0.8584 | 0.0007 | 0.376 |
| 84 | 5.81 | 0.0885 | 0.2969 | 0.6049 | 0.0001 | 0.536 |
| 85 | 5.87 | 0.1544 | 0.4908 | 0.9941 | 0.0003 | 0.324 |
| 86 | 5.90 | 0.1283 | 0.4149 | 0.8421 | 0.0007 | 0.383 |
| 87 | 5.95 | 0.0879 | 0.3442 | 0.7143 | 0.0004 | 0.462 |
| 88 | 6.09 | 0.1602 | 0.5079 | 1.0283 | 0.0004 | 0.313 |
| 89 | 6.15 | 0.0777 | 0.2520 | 0.5111 | 0.0000 | 0.632 |
| 90 | 6.18 | 0.0871 | 0.2836 | 0.5752 | 0.0001 | 0.561 |
| 91 | 6.21 | 0.1434 | 0.4358 | 0.8771 | 0.0009 | 0.364 |
| 92 | 6.39 | 0.1468 | 0.4025 | 0.7987 | 0.0000 | 0.395 |
| 93 | 6.46 | 0.1008 | 0.3151 | 0.6369 | 0.0003 | 0.505 |
| 94 | 6.53 | 0.1166 | 0.3630 | 0.7340 | 0.0004 | 0.438 |
| 95 | 6.61 | 0.1179 | 0.3386 | 0.6780 | 0.0006 | 0.469 |
| 96 | 6.65 | 0.1187 | 0.3533 | 0.7099 | 0.0012 | 0.449 |
| 97 | 6.68 | 0.1317 | 0.3855 | 0.7729 | 0.0004 | 0.412 |
| 98 | 6.81 | 0.1146 | 0.3306 | 0.6624 | 0.0003 | 0.481 |
| 99 | 6.97 | 0.1310 | 0.3859 | 0.7758 | 0.0004 | 0.412 |
| 100 | 7.07 | 0.1159 | 0.3437 | 0.6907 | 0.0004 | 0.462 |
| 101 | 7.14 | 0.1122 | 0.3497 | 0.7091 | 0.0006 | 0.454 |
| 102 | 7.24 | 0.1356 | 0.4117 | 0.8340 | 0.0007 | 0.386 |
| 103 | 7.33 | 0.1486 | 0.4581 | 0.9276 | 0.0008 | 0.347 |
| 104 | 7.37 | 0.0989 | 0.2822 | 0.5640 | 0.0007 | 0.563 |
| 105 | 7.46 | 0.1754 | 0.4926 | 0.9825 | 0.0007 | 0.323 |
| 106 | 7.52 | 0.0770 | 0.2504 | 0.5089 | 0.0004 | 0.635 |
| 107 | 7.53 | 0.1653 | 0.4785 | 0.9601 | 0.0005 | 0.332 |
| 108 | 7.61 | 0.1331 | 0.4153 | 0.8388 | 0.0059 | 0.378 |
| 109 | 7.64 | 0.1263 | 0.4200 | 0.8665 | 0.0006 | 0.378 |
| 110 | 7.67 | 0.1421 | 0.4141 | 0.8321 | 0.0008 | 0.384 |
| 111 | 7.77 | 0.2040 | 0.5893 | 1.1865 | 0.0004 | 0.270 |
| 112 | 7.90 | 0.0947 | 0.3164 | 0.6443 | 0.0003 | 0.503 |
| 113 | 7.94 | 0.1254 | 0.3983 | 0.8056 | 0.0093 | 0.391 |
| 114 | 7.97 | 0.2513 | 0.7722 | 1.5580 | 0.0002 | 0.206 |
| 115 | 7.98 | 0.1306 | 0.3907 | 0.7909 | 0.0004 | 0.407 |
| 116 | 8.03 | 0.0689 | 0.2393 | 0.4904 | 0.0001 | 0.665 |
| 117 | 8.11 | 0.1195 | 0.3555 | 0.7160 | 0.0011 | 0.446 |
| 118 | 8.19 | 0.1559 | 0.4700 | 0.9480 | 0.0001 | 0.339 |
| 119 | 8.20 | 0.1208 | 0.3723 | 0.7503 | 0.0001 | 0.427 |
| 120 | 8.25 | 0.2023 | 0.5502 | 1.0940 | 0.0020 | 0.288 |
| 121 | 8.38 | 0.2070 | 0.5598 | 1.1111 | 0.0008 | 0.284 |
| 122 | 8.50 | 0.1444 | 0.4058 | 0.8093 | 0.0003 | 0.392 |
| 123 | 8.50 | 0.1539 | 0.4369 | 0.8775 | 0.0006 | 0.364 |
| 124 | 8.51 | 0.0937 | 0.2867 | 0.5782 | 0.0001 | 0.555 |
| 125 | 8.60 | 0.2498 | 0.6684 | 1.3269 | 0.0010 | 0.238 |
| 126 | 8.64 | 0.1675 | 0.4691 | 0.9398 | 0.0006 | 0.339 |
| 127 | 8.75 | 0.1879 | 0.4893 | 0.9669 | 0.0034 | 0.323 |
| 128 | 8.89 | 0.1757 | 0.4620 | 0.9151 | 0.0014 | 0.343 |
| 129 | 8.92 | 0.1300 | 0.3508 | 0.6956 | 0.0011 | 0.452 |
| 130 | 8.93 | 0.1434 | 0.4114 | 0.8211 | 0.0010 | 0.386 |
| 131 | 9.00 | 0.1134 | 0.3213 | 0.6406 | 0.0013 | 0.493 |
| 132 | 9.01 | 0.1430 | 0.3832 | 0.7622 | 0.0003 | 0.415 |
| 133 | 9.16 | 0.1113 | 0.3017 | 0.5998 | 0.0050 | 0.519 |
| 134 | 9.27 | 0.1246 | 0.3364 | 0.6682 | 0.0043 | 0.467 |
| 135 | 9.39 | 0.1580 | 0.4067 | 0.8013 | 0.0006 | 0.391 |
| 136 | 9.48 | 0.1260 | 0.3368 | 0.6665 | 0.0025 | 0.469 |
| 137 | 9.49 | 0.1391 | 0.3618 | 0.7140 | 0.0010 | 0.439 |
| 138 | 9.50 | 0.1954 | 0.5086 | 1.0022 | 0.0019 | 0.312 |
| 139 | 9.62 | 0.1729 | 0.4415 | 0.8687 | 0.0049 | 0.357 |
| 140 | 9.62 | 0.1224 | 0.3100 | 0.6093 | 0.0005 | 0.513 |
| 141 | 9.69 | 0.0571 | 0.1562 | 0.3101 | 0.0044 | 0.991 |
| 142 | 9.70 | 0.1923 | 0.4670 | 0.9129 | 0.0003 | 0.341 |
| 143 | 9.85 | 0.1131 | 0.2869 | 0.5643 | 0.0012 | 0.552 |
| 144 | 9.88 | 0.1218 | 0.3257 | 0.6446 | 0.0111 | 0.473 |
| 145 | 9.89 | 0.1626 | 0.3954 | 0.7726 | 0.0003 | 0.402 |
| 146 | 9.99 | 0.1053 | 0.2955 | 0.5882 | 0.0023 | 0.534 |
| 147 | 10.08 | 0.1589 | 0.3980 | 0.7807 | 0.0014 | 0.398 |
| 148 | 10.12 | 0.1394 | 0.3444 | 0.6740 | 0.0011 | 0.461 |
| 149 | 10.15 | 0.0941 | 0.2514 | 0.4972 | 0.0074 | 0.615 |
| 150 | 10.20 | 0.1381 | 0.3473 | 0.6808 | 0.0061 | 0.450 |
| 151 | 10.26 | 0.1830 | 0.4913 | 0.9721 | 0.0025 | 0.322 |
| 152 | 10.40 | 0.1693 | 0.4090 | 0.7981 | 0.0009 | 0.388 |
| 153 | 10.52 | 0.1380 | 0.3349 | 0.6541 | 0.0049 | 0.468 |
| 154 | 10.59 | 0.1393 | 0.3382 | 0.6604 | 0.0023 | 0.468 |
| 155 | 10.65 | 0.1526 | 0.3735 | 0.7304 | 0.0007 | 0.425 |
| 156 | 10.76 | 0.1453 | 0.3540 | 0.6910 | 0.0009 | 0.448 |
| 157 | 10.83 | 0.1557 | 0.3717 | 0.7238 | 0.0006 | 0.427 |
| 158 | 11.05 | 0.2056 | 0.4749 | 0.9201 | 0.0019 | 0.334 |
| 159 | 11.05 | 0.1395 | 0.3320 | 0.6463 | 0.0016 | 0.477 |
| 160 | 11.18 | 0.1097 | 0.2605 | 0.5066 | 0.0029 | 0.604 |
| 161 | 11.27 | 0.1989 | 0.4555 | 0.8816 | 0.0024 | 0.348 |
| 162 | 11.51 | 0.1567 | 0.3578 | 0.6915 | 0.0003 | 0.444 |
| 163 | 11.59 | 0.1743 | 0.3861 | 0.7431 | 0.0006 | 0.411 |
| 164 | 11.82 | 0.2270 | 0.4904 | 0.9400 | 0.0005 | 0.324 |
| 165 | 11.92 | 0.2485 | 0.5359 | 1.0268 | 0.0010 | 0.296 |
| 166 | 12.10 | 0.1741 | 0.3775 | 0.7239 | 0.0023 | 0.419 |
| 167 | 12.27 | 0.2149 | 0.4660 | 0.8931 | 0.0006 | 0.341 |
| 168 | 12.43 | 0.2306 | 0.4941 | 0.9449 | 0.0008 | 0.322 |
| 169 | 12.73 | 0.2762 | 0.5753 | 1.0947 | 0.0020 | 0.276 |
| 170 | 12.88 | 0.2757 | 0.5695 | 1.0823 | 0.0026 | 0.278 |
| 171 | 12.99 | 0.2768 | 0.5657 | 1.0735 | 0.0019 | 0.280 |
| 172 | 13.33 | 0.2997 | 0.6072 | 1.1498 | 0.0003 | 0.262 |
| 173 | 14.09 | 0.2176 | 0.4731 | 0.9074 | 0.0000 | 0.336 |
| 174 | 14.28 | 0.1458 | 0.3069 | 0.5861 | 0.0000 | 0.519 |
| 175 | 15.34 | 0.0642 | 0.1251 | 0.2352 | 0.0000 | 1.27 |
| 176 | 15.49 | 0.9594 | 2.1735 | 4.1723 | 0.0000 | 0.0732 |
| 177 | 15.81 | 0.1638 | 0.2962 | 0.5475 | 0.0000 | 0.537 |
| 178 | 16.50 | 0.2043 | 0.3610 | 0.6638 | 0.0000 | 0.441 |
| 179 | 16.51 | 0.1185 | 0.2207 | 0.4096 | 0.0000 | 0.721 |
| 180 | 17.51 | 0.4771 | 1.0015 | 1.8921 | 0.0000 | 0.159 |

Over the whole mesh at 300 K, with the branches numbered by frequency and the means weighted by heat capacity:

| Branch | Mean THz | Heat capacity (kJ/(m³ K)) | Mean speed (km/s) | Mean width (THz) | Particle conductivity (mW/(m K)) |
| --- | --- | --- | --- | --- | --- |
| 1 | 0.47 | 13.9 | 0.261 | 0.0975 | 21.1 |
| 2 | 0.84 | 13.9 | 0.463 | 0.0673 | 22.8 |
| 3 | 0.96 | 13.9 | 0.492 | 0.2290 | 9.5 |
| 4 | 1.07 | 14.0 | 0.534 | 0.0722 | 8.9 |
| 5 | 1.13 | 14.0 | 0.479 | 0.0638 | 10.8 |
| 6 | 1.22 | 14.0 | 0.462 | 0.0663 | 3.7 |
| 7 | 1.30 | 14.0 | 0.418 | 0.0558 | 3.7 |
| 8 | 1.38 | 14.0 | 0.455 | 0.1394 | 1.9 |
| 9 | 1.45 | 14.0 | 0.404 | 0.1150 | 2.0 |
| 10 | 1.53 | 14.0 | 0.451 | 0.1344 | 2.3 |
| 11 | 1.58 | 14.0 | 0.345 | 0.1232 | 1.3 |
| 12 | 1.62 | 14.0 | 0.400 | 0.1628 | 1.5 |
| 13 | 1.67 | 14.0 | 0.356 | 0.1795 | 1.3 |
| 14 | 1.73 | 14.0 | 0.365 | 0.2058 | 1.1 |
| 15 | 1.79 | 14.0 | 0.359 | 0.1794 | 1.7 |
| 16 | 1.87 | 14.0 | 0.547 | 0.1543 | 2.4 |
| 17 | 1.96 | 14.0 | 0.570 | 0.1506 | 3.2 |
| 18 | 2.05 | 14.0 | 0.523 | 0.1716 | 2.4 |
| 19 | 2.12 | 13.9 | 0.512 | 0.1901 | 2.0 |
| 20 | 2.19 | 13.9 | 0.548 | 0.3071 | 2.3 |
| 21 | 2.24 | 13.9 | 0.393 | 0.2442 | 1.0 |
| 22 | 2.29 | 13.9 | 0.514 | 0.1732 | 1.5 |
| 23 | 2.35 | 13.9 | 0.579 | 0.1665 | 2.0 |
| 24 | 2.41 | 13.9 | 0.542 | 0.1728 | 1.7 |
| 25 | 2.47 | 13.9 | 0.610 | 0.1462 | 2.6 |
| 26 | 2.53 | 13.9 | 0.542 | 0.1769 | 1.6 |
| 27 | 2.58 | 13.9 | 0.589 | 0.1739 | 2.1 |
| 28 | 2.64 | 13.9 | 0.589 | 0.1995 | 2.1 |
| 29 | 2.69 | 13.9 | 0.478 | 0.1828 | 1.5 |
| 30 | 2.75 | 13.9 | 0.562 | 0.1627 | 2.0 |
| 31 | 2.81 | 13.8 | 0.574 | 0.1647 | 2.2 |
| 32 | 2.88 | 13.8 | 0.515 | 0.1746 | 1.7 |
| 33 | 2.93 | 13.8 | 0.582 | 0.2352 | 1.9 |
| 34 | 3.00 | 13.8 | 0.509 | 0.2219 | 1.3 |
| 35 | 3.06 | 13.8 | 0.536 | 0.2617 | 1.1 |
| 36 | 3.11 | 13.8 | 0.575 | 0.2546 | 1.4 |
| 37 | 3.16 | 13.8 | 0.588 | 0.2881 | 1.3 |
| 38 | 3.23 | 13.8 | 0.625 | 0.2793 | 1.4 |
| 39 | 3.29 | 13.8 | 0.616 | 0.2539 | 1.8 |
| 40 | 3.35 | 13.7 | 0.573 | 0.2600 | 1.4 |
| 41 | 3.44 | 13.7 | 0.594 | 0.2986 | 1.1 |
| 42 | 3.50 | 13.7 | 0.657 | 0.3350 | 1.3 |
| 43 | 3.58 | 13.7 | 0.736 | 0.3435 | 1.9 |
| 44 | 3.64 | 13.7 | 0.639 | 0.2928 | 1.2 |
| 45 | 3.70 | 13.7 | 0.551 | 0.3094 | 0.9 |
| 46 | 3.76 | 13.7 | 0.627 | 0.2826 | 1.3 |
| 47 | 3.82 | 13.6 | 0.660 | 0.3423 | 1.6 |
| 48 | 3.87 | 13.6 | 0.771 | 0.3982 | 1.5 |
| 49 | 3.94 | 13.6 | 0.717 | 0.3082 | 1.9 |
| 50 | 4.00 | 13.6 | 0.546 | 0.2837 | 1.2 |
| 51 | 4.07 | 13.6 | 0.578 | 0.3350 | 1.1 |
| 52 | 4.13 | 13.6 | 0.641 | 0.3023 | 1.5 |
| 53 | 4.20 | 13.6 | 0.684 | 0.2892 | 1.4 |
| 54 | 4.26 | 13.5 | 0.617 | 0.3270 | 1.3 |
| 55 | 4.33 | 13.5 | 0.597 | 0.3198 | 1.0 |
| 56 | 4.40 | 13.5 | 0.509 | 0.3671 | 0.6 |
| 57 | 4.45 | 13.5 | 0.561 | 0.3883 | 0.8 |
| 58 | 4.51 | 13.5 | 0.455 | 0.4344 | 0.5 |
| 59 | 4.56 | 13.5 | 0.570 | 0.4625 | 0.8 |
| 60 | 4.61 | 13.5 | 0.561 | 0.4629 | 1.1 |
| 61 | 4.68 | 13.4 | 0.583 | 0.4395 | 0.9 |
| 62 | 4.74 | 13.4 | 0.591 | 0.3764 | 0.9 |
| 63 | 4.80 | 13.4 | 0.600 | 0.3968 | 0.8 |
| 64 | 4.88 | 13.4 | 0.534 | 0.3735 | 0.7 |
| 65 | 4.94 | 13.4 | 0.685 | 0.3527 | 1.2 |
| 66 | 5.01 | 13.3 | 0.519 | 0.3581 | 0.7 |
| 67 | 5.08 | 13.3 | 0.670 | 0.3437 | 1.2 |
| 68 | 5.15 | 13.3 | 0.522 | 0.3684 | 0.7 |
| 69 | 5.22 | 13.3 | 0.559 | 0.3713 | 0.9 |
| 70 | 5.28 | 13.3 | 0.432 | 0.3524 | 0.6 |
| 71 | 5.35 | 13.2 | 0.624 | 0.3769 | 1.4 |
| 72 | 5.41 | 13.2 | 0.516 | 0.3801 | 1.0 |
| 73 | 5.47 | 13.2 | 0.536 | 0.3868 | 1.1 |
| 74 | 5.54 | 13.2 | 0.692 | 0.3566 | 2.2 |
| 75 | 5.59 | 13.2 | 0.620 | 0.3471 | 1.6 |
| 76 | 5.64 | 13.2 | 0.533 | 0.3689 | 1.0 |
| 77 | 5.71 | 13.1 | 0.559 | 0.3693 | 1.0 |
| 78 | 5.78 | 13.1 | 0.658 | 0.4063 | 1.4 |
| 79 | 5.87 | 13.1 | 0.500 | 0.3961 | 0.7 |
| 80 | 5.95 | 13.1 | 0.529 | 0.3826 | 0.9 |
| 81 | 6.01 | 13.0 | 0.649 | 0.3852 | 1.2 |
| 82 | 6.07 | 13.0 | 0.587 | 0.3798 | 1.2 |
| 83 | 6.14 | 13.0 | 0.522 | 0.3696 | 0.9 |
| 84 | 6.19 | 13.0 | 0.579 | 0.3707 | 1.0 |
| 85 | 6.24 | 13.0 | 0.581 | 0.3660 | 0.9 |
| 86 | 6.30 | 12.9 | 0.522 | 0.3634 | 0.7 |
| 87 | 6.35 | 12.9 | 0.330 | 0.3669 | 0.3 |
| 88 | 6.41 | 12.9 | 0.519 | 0.3717 | 0.9 |
| 89 | 6.45 | 12.9 | 0.469 | 0.3688 | 0.7 |
| 90 | 6.49 | 12.9 | 0.398 | 0.3778 | 0.5 |
| 91 | 6.52 | 12.9 | 0.518 | 0.3894 | 0.8 |
| 92 | 6.59 | 12.8 | 0.385 | 0.3916 | 0.4 |
| 93 | 6.62 | 12.8 | 0.304 | 0.3998 | 0.2 |
| 94 | 6.66 | 12.8 | 0.324 | 0.3774 | 0.3 |
| 95 | 6.74 | 12.8 | 0.287 | 0.3572 | 0.3 |
| 96 | 6.78 | 12.8 | 0.327 | 0.3646 | 0.3 |
| 97 | 6.84 | 12.8 | 0.275 | 0.3769 | 0.2 |
| 98 | 6.90 | 12.7 | 0.385 | 0.3758 | 0.3 |
| 99 | 7.00 | 12.7 | 0.380 | 0.3503 | 0.4 |
| 100 | 7.05 | 12.7 | 0.427 | 0.3496 | 0.4 |
| 101 | 7.11 | 12.7 | 0.481 | 0.3493 | 0.7 |
| 102 | 7.17 | 12.6 | 0.441 | 0.3444 | 0.6 |
| 103 | 7.23 | 12.6 | 0.502 | 0.3565 | 0.7 |
| 104 | 7.29 | 12.6 | 0.417 | 0.3514 | 0.4 |
| 105 | 7.34 | 12.6 | 0.438 | 0.3562 | 0.4 |
| 106 | 7.40 | 12.5 | 0.467 | 0.3983 | 0.5 |
| 107 | 7.46 | 12.5 | 0.448 | 0.3806 | 0.5 |
| 108 | 7.52 | 12.5 | 0.426 | 0.4021 | 0.4 |
| 109 | 7.58 | 12.5 | 0.404 | 0.3952 | 0.4 |
| 110 | 7.65 | 12.4 | 0.336 | 0.3667 | 0.3 |
| 111 | 7.73 | 12.4 | 0.470 | 0.3805 | 0.5 |
| 112 | 7.82 | 12.4 | 0.341 | 0.3934 | 0.3 |
| 113 | 7.86 | 12.4 | 0.420 | 0.3949 | 0.5 |
| 114 | 7.91 | 12.3 | 0.455 | 0.4269 | 0.5 |
| 115 | 7.95 | 12.3 | 0.328 | 0.3750 | 0.3 |
| 116 | 8.01 | 12.3 | 0.257 | 0.3498 | 0.2 |
| 117 | 8.07 | 12.3 | 0.314 | 0.3901 | 0.2 |
| 118 | 8.12 | 12.3 | 0.353 | 0.3896 | 0.3 |
| 119 | 8.20 | 12.2 | 0.386 | 0.3935 | 0.3 |
| 120 | 8.26 | 12.2 | 0.298 | 0.4187 | 0.2 |
| 121 | 8.36 | 12.2 | 0.373 | 0.4238 | 0.3 |
| 122 | 8.42 | 12.1 | 0.355 | 0.4349 | 0.3 |
| 123 | 8.47 | 12.1 | 0.379 | 0.3757 | 0.3 |
| 124 | 8.52 | 12.1 | 0.403 | 0.3724 | 0.4 |
| 125 | 8.58 | 12.1 | 0.345 | 0.3602 | 0.2 |
| 126 | 8.65 | 12.0 | 0.311 | 0.4071 | 0.2 |
| 127 | 8.72 | 12.0 | 0.297 | 0.4102 | 0.2 |
| 128 | 8.78 | 12.0 | 0.354 | 0.4236 | 0.2 |
| 129 | 8.83 | 12.0 | 0.320 | 0.4210 | 0.2 |
| 130 | 8.88 | 11.9 | 0.245 | 0.4227 | 0.1 |
| 131 | 8.94 | 11.9 | 0.333 | 0.3840 | 0.3 |
| 132 | 9.00 | 11.9 | 0.261 | 0.3923 | 0.2 |
| 133 | 9.09 | 11.8 | 0.363 | 0.3793 | 0.3 |
| 134 | 9.16 | 11.8 | 0.301 | 0.3890 | 0.2 |
| 135 | 9.23 | 11.8 | 0.329 | 0.3790 | 0.3 |
| 136 | 9.27 | 11.8 | 0.488 | 0.3986 | 0.6 |
| 137 | 9.36 | 11.7 | 0.408 | 0.3726 | 0.4 |
| 138 | 9.41 | 11.7 | 0.481 | 0.4033 | 0.5 |
| 139 | 9.48 | 11.7 | 0.426 | 0.3912 | 0.4 |
| 140 | 9.53 | 11.6 | 0.310 | 0.3608 | 0.2 |
| 141 | 9.59 | 11.6 | 0.354 | 0.3703 | 0.3 |
| 142 | 9.66 | 11.6 | 0.511 | 0.3743 | 0.6 |
| 143 | 9.72 | 11.6 | 0.351 | 0.3638 | 0.3 |
| 144 | 9.80 | 11.5 | 0.589 | 0.3797 | 0.8 |
| 145 | 9.87 | 11.5 | 0.537 | 0.3700 | 0.7 |
| 146 | 9.93 | 11.5 | 0.602 | 0.3650 | 0.9 |
| 147 | 10.01 | 11.4 | 0.510 | 0.3811 | 0.5 |
| 148 | 10.09 | 11.4 | 0.527 | 0.3727 | 0.5 |
| 149 | 10.16 | 11.3 | 0.514 | 0.4020 | 0.5 |
| 150 | 10.23 | 11.3 | 0.298 | 0.4056 | 0.2 |
| 151 | 10.28 | 11.3 | 0.256 | 0.4449 | 0.1 |
| 152 | 10.35 | 11.3 | 0.457 | 0.3826 | 0.4 |
| 153 | 10.43 | 11.2 | 0.439 | 0.3928 | 0.4 |
| 154 | 10.49 | 11.2 | 0.546 | 0.3802 | 0.7 |
| 155 | 10.56 | 11.2 | 0.385 | 0.3725 | 0.3 |
| 156 | 10.65 | 11.1 | 0.467 | 0.3787 | 0.4 |
| 157 | 10.73 | 11.1 | 0.512 | 0.3810 | 0.6 |
| 158 | 10.86 | 11.0 | 0.444 | 0.3732 | 0.4 |
| 159 | 10.96 | 11.0 | 0.481 | 0.3872 | 0.5 |
| 160 | 11.07 | 10.9 | 0.572 | 0.3621 | 0.7 |
| 161 | 11.27 | 10.8 | 0.656 | 0.4284 | 0.8 |
| 162 | 11.34 | 10.8 | 0.563 | 0.4328 | 0.5 |
| 163 | 11.51 | 10.7 | 0.739 | 0.4068 | 1.0 |
| 164 | 11.61 | 10.6 | 0.762 | 0.4250 | 1.4 |
| 165 | 11.71 | 10.6 | 0.652 | 0.3993 | 0.9 |
| 166 | 11.82 | 10.5 | 0.663 | 0.4460 | 0.7 |
| 167 | 12.01 | 10.4 | 0.902 | 0.4818 | 1.2 |
| 168 | 12.16 | 10.4 | 0.979 | 0.4875 | 1.2 |
| 169 | 12.42 | 10.2 | 0.939 | 0.4867 | 1.2 |
| 170 | 12.56 | 10.2 | 0.991 | 0.5093 | 1.4 |
| 171 | 12.77 | 10.0 | 1.104 | 0.5603 | 1.4 |
| 172 | 12.97 | 9.9 | 1.496 | 0.5132 | 3.0 |
| 173 | 13.72 | 9.6 | 0.605 | 0.7179 | 0.4 |
| 174 | 14.01 | 9.4 | 0.450 | 0.3474 | 0.3 |
| 175 | 14.87 | 9.0 | 0.563 | 0.1508 | 1.3 |
| 176 | 15.24 | 8.8 | 0.382 | 0.8842 | 0.1 |
| 177 | 15.58 | 8.6 | 0.297 | 0.3782 | 0.1 |
| 178 | 15.98 | 8.4 | 0.567 | 0.5006 | 0.5 |
| 179 | 16.12 | 8.3 | 0.651 | 0.2028 | 1.0 |
| 180 | 17.08 | 7.8 | 0.523 | 0.5385 | 0.3 |

The heat capacity comes to 2.26 MJ/(m³ K), and the last column to 0.238 W/(m K). The mean mode moves at 0.51 km/s and has a width of 0.33 THz, against a mean spacing between branches of 17.52/180 = 0.097 THz. Weighted by the particle conductivity, the median speed is 1.03 km/s, the median lifetime 0.98 ps and the median mean free path 0.91 nm.

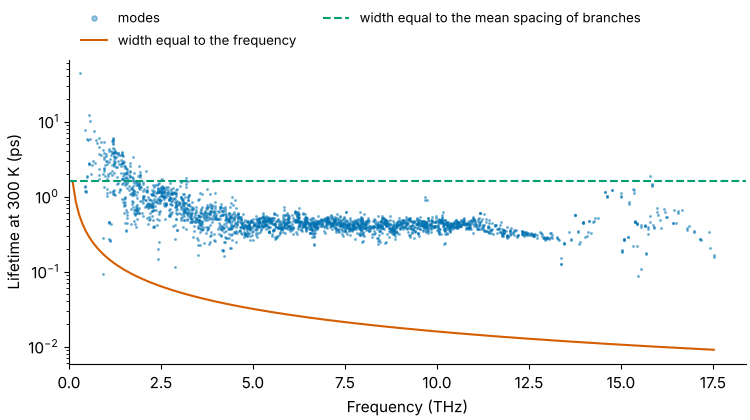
The lifetimes at 300 K of 2,500 modes of S5, picked at random from the mesh's distinct wave vectors. Modes below the dashed line overlap their neighbours, as do some above it where branches crowd. Below the solid line a mode would hardly oscillate, and 1 of those drawn lies there.

#### The conductivity

Conductivities are in W/(m K). x, y and z are the Cartesian axes in which the conventional cell's unit vectors are a = (−1.000, 0.000, 0.000), b = (0.000, 1.000, 0.000), c = (0.027, 0.000, −1.000).

| T (K) | xx | yy | zz | yz | xz | xy | Mean as particles | Mean between branches | Mean in total | Width ÷ frequency, capped at 100%, mean by heat capacity |
| --- | --- | --- | --- | --- | --- | --- | --- | --- | --- | --- |
| 50 | 0.485 | 1.983 | 1.472 | 0.000 | −0.043 | 0.000 | 1.228 | 0.085 | 1.313 | 1.1% |
| 100 | 0.405 | 1.546 | 0.797 | 0.000 | −0.021 | 0.000 | 0.626 | 0.290 | 0.916 | 2.2% |
| 150 | 0.451 | 1.439 | 0.719 | 0.000 | −0.015 | 0.000 | 0.438 | 0.431 | 0.870 | 3.3% |
| 200 | 0.491 | 1.366 | 0.707 | 0.000 | −0.012 | 0.000 | 0.342 | 0.513 | 0.855 | 4.3% |
| 300 | 0.538 | 1.243 | 0.707 | 0.000 | −0.010 | 0.000 | 0.238 | 0.591 | 0.829 | 6.3% |
| 400 | 0.560 | 1.148 | 0.708 | 0.000 | −0.009 | 0.000 | 0.183 | 0.623 | 0.805 | 8.4% |
| 500 | 0.572 | 1.074 | 0.708 | 0.000 | −0.008 | 0.000 | 0.148 | 0.637 | 0.785 | 10.4% |
| 600 | 0.579 | 1.015 | 0.707 | 0.000 | −0.008 | 0.000 | 0.124 | 0.643 | 0.767 | 12.4% |
| 750 | 0.583 | 0.945 | 0.704 | 0.000 | −0.008 | 0.000 | 0.100 | 0.644 | 0.744 | 15.5% |
| 900 | 0.583 | 0.890 | 0.699 | 0.000 | −0.008 | 0.000 | 0.083 | 0.641 | 0.724 | 18.5% |

At 300 K the principal values are 0.537, 0.707 and 1.24, and the terms between branches give 71% of the mean. From 300 to 600 K the mean goes as T to the power −0.11, where particles with a classical heat capacity would give −1. The value at 50 K hangs on few modes, and is the least sure.

With the heat capacity C, the mean conductivity gives the diffusivity κ/C, which sets how fast a change of temperature spreads, and the effusivity √(κC), which sets how much heat a surface takes up.

| T (K) | κ (W/(m K)) | C (MJ/(m³ K)) | Diffusivity (mm²/s) | Effusivity (W √s/(m² K)) |
| --- | --- | --- | --- | --- |
| 100 | 0.916 | 1.27 | 0.723 | 1080 |
| 300 | 0.829 | 2.26 | 0.367 | 1370 |
| 600 | 0.767 | 2.46 | 0.312 | 1370 |

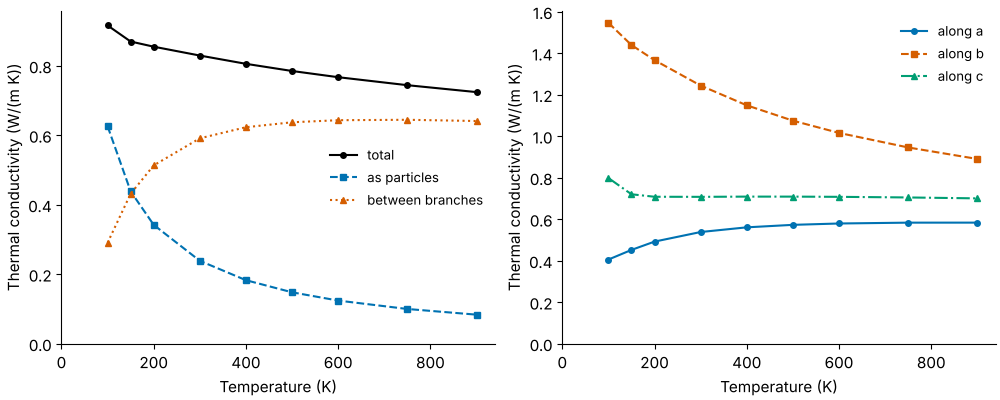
The lattice's thermal conductivity of S5, from the first run (on a mesh, with Lorentzian lines), as the mean over directions with its two parts (left), and in total along the conventional cell's axes (right).

#### Which phonons carry it

| Frequency (THz) | Particle conductivity at 300 K (mW/(m K)) |
| --- | --- |
| 0.00 to 0.88 | 62.7 |
| 0.88 to 1.75 | 33.5 |
| 1.75 to 2.63 | 27.0 |
| 2.63 to 3.51 | 19.5 |
| 3.51 to 4.38 | 16.6 |
| 4.38 to 5.26 | 12.1 |
| 5.26 to 6.13 | 14.8 |
| 6.13 to 7.01 | 8.9 |
| 7.01 to 7.89 | 6.7 |
| 7.89 to 8.76 | 3.8 |
| 8.76 to 9.64 | 4.5 |
| 9.64 to 10.52 | 6.1 |
| 10.52 to 11.39 | 5.0 |
| 11.39 to 12.27 | 6.5 |
| 12.27 to 13.14 | 4.8 |
| 13.14 to 14.02 | 2.0 |
| 14.02 to 14.90 | 0.8 |
| 14.90 to 15.77 | 1.1 |
| 15.77 to 16.65 | 1.4 |
| 16.65 to 17.53 | 0.3 |

| Mean free path up to (nm) | Share of the particle conductivity |
| --- | --- |
| 0.12 | 1.2% |
| 0.24 | 7.8% |
| 0.48 | 27.5% |
| 0.96 | 51.4% |
| 1.9 | 65.8% |
| 3.9 | 72.6% |
| 7.7 | 79.8% |
| 15 | 82.7% |
| 31 | 87.5% |
| 62 | 87.5% |

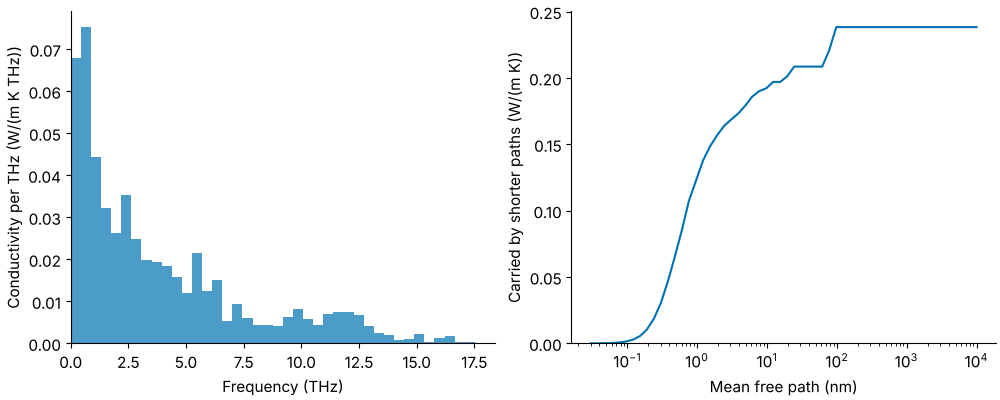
Which phonons of S5 carry the particle part of the conductivity at 300 K, by frequency (left) and accumulated over mean free path (right). Half of it comes from under 2.5 THz, and half from paths shorter than 0.91 nm.

Walls a distance L apart add a rate of about v/L to each mode. This is the mean conductivity with them, taking the terms between branches as unchanged, beside that of an isotopically pure crystal.

| T (K) | Large crystal | L = 10 nm | L = 30 nm | L = 100 nm | L = 1,000 nm | No isotopes |
| --- | --- | --- | --- | --- | --- | --- |
| 100 | 0.916 | 0.625 | 0.713 | 0.789 | 0.885 | 0.918 |
| 300 | 0.829 | 0.773 | 0.794 | 0.811 | 0.826 | 0.830 |
| 600 | 0.767 | 0.746 | 0.755 | 0.762 | 0.766 | 0.767 |

#### Convergence

At 300 K, as means over directions in W/(m K):

| Run | Wave vectors | Range of the constants (Å) | As particles | Between branches | Total |
| --- | --- | --- | --- | --- | --- |
| Main | 99 | 5.59 | 0.238 | 0.591 | 0.829 |
| Coarser mesh | 27 | 5.59 | 0.200 | 0.591 | 0.790 |
| Coarser mesh and shorter range | 27 | 4.58 | 0.200 | 0.591 | 0.791 |

The runs' differences give an error bar on the mean at 300 K. Where the finer mesh gives more, what a mesh misses is taken to go as its spacing.

| Source | Arithmetic | Change (W/(m K)) |
| --- | --- | --- |
| Mesh, carried on to an endless one | (0.829 − 0.790)/(∛(99/27) − 1) | 0.072 |
| Range of the constants | 0.791 − 0.790 | 0.001 |

The root of the sum of their squares is 0.072 W/(m K).

A finite mesh misses the longest sound waves, and relaxation times treat collisions that keep the crystal momentum as if they resisted the flow. Both tend to make the value too low, and leaving out four-phonon scattering and defects makes it too high.

### The polymorph's values

At 300 K the mean is 0.83 ± 0.07 W/(m K). That bar is the mean's alone, and covers the mesh and the range of the third-order constants, but those constants weren't tested against DFT for S5. It doesn't cover the harmonic supercell's size, four-phonon scattering, the shift of frequencies with temperature or defects, which may matter more.

At 300 K S5 conducts 0.538, 1.24 and 0.707 W/(m K) along its conventional axes a, b and c. Half of its particle part comes from mean free paths under 0.91 nm, and grains of 30 nm would bring the mean down to 0.794 W/(m K).

In S5 47% of the rms force at 600 K isn't harmonic, so its values at that temperature and above are rough. For K in S5 40% of the rms force isn't harmonic at 300 K, so that element's motion is rough from there. No separate long-range electric term is added to the phonons, so the splitting of longitudinal from transverse optical modes is missing at Γ and rough near it. The values are for a perfect crystal, and assume that the phase survives at each temperature.



## Inelastic neutron scattering of polymorph S5

The phonons here are calculated in the learned interatomic potential that was used for the structure search.

A neutron that creates a phonon loses that phonon's energy, so the scattering at each momentum transfer Q maps the spectrum. For one mode of angular frequency ω and eigenvector e, the strength is |Σ b·exp(−Q·U·Q/2)·(Q·e)/√m|²·(n + 1)·ħ/(2ω). Σ runs over the primitive cell's N atoms, b is the natural element's coherent scattering length in pymatgen's table, U the atom's mean square displacement, m its mass and n the mode's occupation. The dynamical matrix is taken at Q with the atoms' positions in its phases, so e already holds the phase factor through which the atoms interfere. S(Q, E) is the sum of the strengths in an energy bin, averaged over the directions of Q, and divided by N and by the bin's width. Modes under 0.1 THz are left out.

### Polymorph S5

The phonons are the learned potential's, from a supercell of 2940 atoms. In each of 40 shells of Q, 0.25 1/Å thick, 100 vectors were drawn at random. The table gives S(Q, E) in thousandths of fm² per meV and atom, averaged over ranges of Q in 1/Å. Empty rows are skipped. Below the optical modes the scattering comes from few of the vectors, and is the least sure. Warming fills the low modes, but its thermal factor also weakens every one-phonon line, so the warm spectrum can lie under the cold one at high energies.

| Energy (meV) | 20 K, Q 0 to 2 | 20 K, Q 2 to 4 | 20 K, Q 4 to 6 | 20 K, Q 6 to 8 | 20 K, Q 8 to 10 | 300 K, Q 2 to 10 |
| --- | --- | --- | --- | --- | --- | --- |
| 0.0 to 1.9 | 2.5 | 13.1 | 56.4 | 58.2 | 81.9 | 192.5 |
| 1.9 to 3.8 | 3.0 | 29.3 | 62.9 | 133.9 | 170.1 | 277.7 |
| 3.8 to 5.7 | 4.1 | 37.6 | 101.5 | 180.2 | 248.2 | 336.0 |
| 5.7 to 7.5 | 3.6 | 44.9 | 101.6 | 188.0 | 271.2 | 301.2 |
| 7.5 to 9.4 | 2.0 | 35.6 | 81.7 | 149.0 | 216.5 | 205.6 |
| 9.4 to 11.3 | 2.4 | 36.8 | 89.9 | 155.0 | 235.3 | 201.7 |
| 11.3 to 13.2 | 2.0 | 31.6 | 75.9 | 134.3 | 203.7 | 159.2 |
| 13.2 to 15.1 | 1.9 | 28.7 | 64.4 | 113.1 | 171.2 | 122.9 |
| 15.1 to 17.0 | 1.9 | 25.5 | 61.7 | 106.5 | 162.4 | 106.9 |
| 17.0 to 18.8 | 2.6 | 29.0 | 66.2 | 115.7 | 169.9 | 101.7 |
| 18.8 to 20.7 | 2.9 | 25.9 | 61.5 | 107.0 | 163.9 | 89.0 |
| 20.7 to 22.6 | 2.4 | 21.5 | 51.7 | 87.6 | 130.4 | 67.6 |
| 22.6 to 24.5 | 2.2 | 21.2 | 49.4 | 84.5 | 126.5 | 64.2 |
| 24.5 to 26.4 | 2.5 | 20.9 | 48.2 | 86.7 | 126.8 | 61.9 |
| 26.4 to 28.3 | 3.7 | 28.7 | 72.1 | 124.1 | 179.9 | 84.8 |
| 28.3 to 30.1 | 2.7 | 20.3 | 50.3 | 90.0 | 127.8 | 60.7 |
| 30.1 to 32.0 | 2.3 | 17.2 | 44.0 | 77.0 | 114.1 | 52.4 |
| 32.0 to 33.9 | 2.3 | 18.2 | 46.5 | 81.3 | 114.8 | 52.9 |
| 33.9 to 35.8 | 2.5 | 16.3 | 42.5 | 73.5 | 104.0 | 47.8 |
| 35.8 to 37.7 | 2.8 | 14.9 | 40.0 | 69.0 | 100.6 | 43.8 |
| 37.7 to 39.6 | 2.8 | 12.3 | 36.3 | 63.1 | 86.9 | 39.5 |
| 39.6 to 41.5 | 2.8 | 11.3 | 31.7 | 57.0 | 74.7 | 34.8 |
| 41.5 to 43.3 | 3.1 | 11.1 | 32.1 | 57.7 | 79.2 | 35.4 |
| 43.3 to 45.2 | 2.2 | 7.8 | 22.4 | 40.5 | 55.8 | 24.7 |
| 45.2 to 47.1 | 1.5 | 5.6 | 14.8 | 26.2 | 37.7 | 16.0 |
| 47.1 to 49.0 | 1.4 | 5.6 | 14.3 | 24.5 | 33.3 | 14.5 |
| 49.0 to 50.9 | 0.9 | 3.9 | 9.5 | 17.9 | 24.1 | 10.4 |
| 50.9 to 52.8 | 0.8 | 3.0 | 9.0 | 15.1 | 20.3 | 8.9 |
| 52.8 to 54.6 | 0.3 | 1.6 | 4.8 | 8.6 | 12.3 | 5.0 |
| 54.6 to 56.5 | 0.2 | 1.0 | 2.4 | 4.6 | 7.0 | 2.2 |
| 56.5 to 58.4 | 0.3 | 1.7 | 4.3 | 7.8 | 10.9 | 3.5 |
| 58.4 to 60.3 | 0.1 | 0.9 | 2.1 | 4.6 | 5.1 | 1.7 |
| 60.3 to 62.2 | 0.2 | 0.9 | 2.3 | 4.5 | 6.5 | 1.7 |
| 62.2 to 64.1 | 0.3 | 1.9 | 5.2 | 8.5 | 12.4 | 3.6 |
| 64.1 to 66.0 | 0.4 | 2.1 | 5.8 | 9.8 | 15.0 | 3.7 |
| 66.0 to 67.8 | 0.2 | 0.9 | 2.5 | 3.8 | 5.5 | 1.4 |
| 67.8 to 69.7 | 0.1 | 0.7 | 1.7 | 2.7 | 4.3 | 1.0 |
| 69.7 to 71.6 | 0.1 | 0.5 | 1.5 | 2.3 | 4.0 | 0.8 |
| 71.6 to 73.5 | 0.0 | 0.3 | 0.6 | 1.0 | 1.2 | 0.3 |

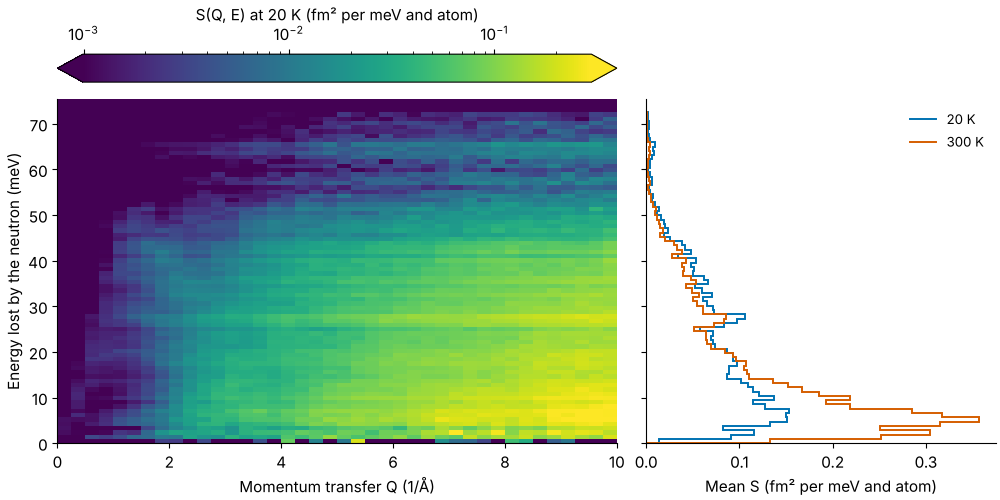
The coherent one-phonon scattering by a powder of S5 at 20 K (left, on a logarithmic scale), and its mean over Q from 2 to 10 1/Å at two temperatures (right). The speckle comes from sampling 100 vectors in each shell of Q.

These are the peaks of the mean spectrum at 20 K. A peak is a bin, 0.94 meV wide, that stands over three combined standard errors above the dip between it and any higher one. The search starts after the first bin that lies wholly above 0.1 THz, and at most the ten highest are listed.

| Energy (meV) | THz | S (fm² per meV and atom) | Standard error of S over ten batches of directions |
| --- | --- | --- | --- |
| 7.1 | 1.71 | 0.1530 | ±0.0025 |
| 9.9 | 2.39 | 0.1373 | ±0.0013 |
| 17.4 | 4.21 | 0.0977 | ±0.0015 |
| 27.8 | 6.72 | 0.1055 | ±0.0011 |
| 32.5 | 7.86 | 0.0702 | ±0.0007 |
| 35.3 | 8.54 | 0.0658 | ±0.0010 |
| 40.0 | 9.68 | 0.0532 | ±0.0009 |
| 41.9 | 10.14 | 0.0484 | ±0.0005 |
| 46.6 | 11.28 | 0.0230 | ±0.0006 |
| 51.3 | 12.42 | 0.0142 | ±0.0003 |

### Limits

As a test, six supercells were drawn from the harmonic phonons' own distribution of displacements, with zero-point motion. This is the rms force that the harmonic constants miss in them, as a share of the whole, at the first of 100, 300 and 600 K where it passes 40%. The test's supercell is smaller than the phonons', and has harmonic constants of its own. A large share need not shift an element's mean frequency much.

| T (K) | All atoms of S5 | F | K | Ca | Rb | Au |
| --- | --- | --- | --- | --- | --- | --- |
| 300 | 36% | 36% | 40% | 36% | 34% | 33% |
| 600 | 47% | 48% | 56% | 47% | 52% | 40% |

The bars cover the sampling alone. Incoherent scattering, absorption, scattering by several phonons and the modes' widths are left out, as is which Q and E an instrument can reach. In S5 47% of the rms force at 600 K isn't harmonic, so its values at that temperature and above are rough. For K in S5 40% of the rms force isn't harmonic at 300 K, so that element's motion is rough from there. No separate long-range electric term is added to the phonons, so the splitting of longitudinal from transverse optical modes is missing at Γ and rough near it.

## Powder patterns and thermal motion of polymorph S5

DFT here is VASP in r²SCAN+rVV10.

The phonons here are calculated in the learned interatomic potential that was used for the structure search.

A powder pattern is how a laboratory would recognise the phase. The lines' places follow from the cell by Bragg's law, λ = 2d sin θ, and their strengths from the structure factor F = Σ f·exp(−2π² g·U·g)·exp(2πi g·r), summed over the atoms. Here g is the reciprocal vector of length 1/d, r an atom's place, U its tensor of mean square displacements, and f its scattering strength. For X-rays f starts at the atomic number and falls with sin θ/λ, and for neutrons it's a fixed length, which doesn't grow with the atomic number. Both come from standard tables for neutral, natural atoms. The wavelength is set to λ = 1.5406 Å (copper Kα₁) throughout.

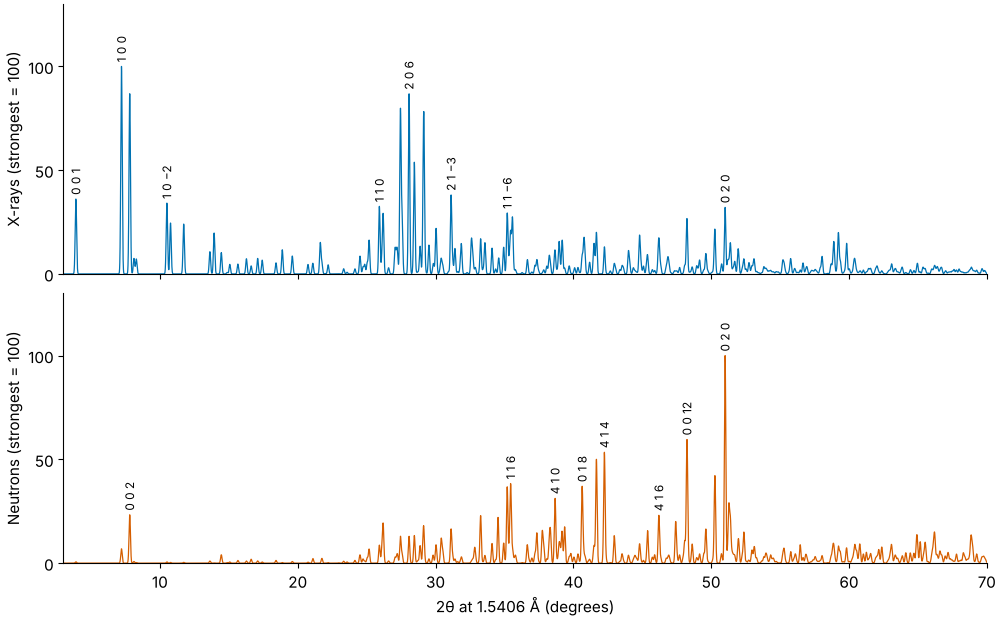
The calculated powder pattern of S5, for X-rays (top) and neutrons (bottom). Lines are given a full width of 0.12°, and some strong peaks are labelled, in the conventional cell of S5, by the reflection that adds the most at their top.

### Polymorph S5

DFT's static cell, in Pm, has a = 12.163, b = 3.547 and c = 22.552 Å, with α = 90.0°, β = 91.5° and γ = 90.0°. The thermal strain comes from the learned potential's phonons in twelve strained cells. To first order it is the elastic compliance times Σ E·γ/V, where E is a mode's energy with its zero-point part, γ its Grüneisen tensor and V the volume. At 300 K that gives 0.71%, 0.88% and 0.33% along a, b and c. The cell then has a = 12.249, b = 3.578 and c = 22.627 Å, with α = 90.0°, β = 91.4° and γ = 90.0°, which is 1.9% larger in volume. The fractional coordinates are left as DFT's.

#### Thermal motion

An atom of mass m has U = Σ E·e·e*/(m·ω²), averaged over the mesh's wave vectors and summed over the branches, where E is a mode's energy with its zero-point part and e the atom's part of its eigenvector. These come from the learned potential's harmonic phonons, on a mesh of 18×6×2. A finite mesh misses a little of the longest waves' motion. At 300 K the distinct sites have the following, in Å², with B = 8π²U for the mean.

| Element and Wyckoff letter | x | y | z | Least U | Middle | Greatest | Mean U | B |
| --- | --- | --- | --- | --- | --- | --- | --- | --- |
| F a | 0.4617 | 0.0000 | 0.5199 | 0.0104 | 0.0186 | 0.0277 | 0.0189 | 1.49 |
| F a | 0.0932 | 0.0000 | 0.5164 | 0.0132 | 0.0161 | 0.0165 | 0.0153 | 1.21 |
| F a | 0.3967 | 0.0000 | 0.6864 | 0.0098 | 0.0131 | 0.0147 | 0.0125 | 0.99 |
| F a | 0.1466 | 0.0000 | 0.8663 | 0.0092 | 0.0116 | 0.0229 | 0.0145 | 1.15 |
| F b | 0.9694 | 0.5000 | 0.8283 | 0.0110 | 0.0133 | 0.0138 | 0.0127 | 1.00 |
| F a | 0.1600 | 0.0000 | 0.6711 | 0.0094 | 0.0126 | 0.0479 | 0.0233 | 1.84 |
| F b | 0.2676 | 0.5000 | 0.9587 | 0.0083 | 0.0108 | 0.0228 | 0.0140 | 1.10 |
| F a | 0.5991 | 0.0000 | 0.8678 | 0.0125 | 0.0147 | 0.0329 | 0.0200 | 1.58 |
| F b | 0.9537 | 0.5000 | 0.7102 | 0.0098 | 0.0113 | 0.0195 | 0.0135 | 1.07 |
| F a | 0.6624 | 0.0000 | 0.6674 | 0.0101 | 0.0173 | 0.0878 | 0.0384 | 3.03 |
| F b | 0.3807 | 0.5000 | 0.7748 | 0.0095 | 0.0098 | 0.0101 | 0.0098 | 0.77 |
| F a | 0.8108 | 0.0000 | 0.7651 | 0.0099 | 0.0123 | 0.0208 | 0.0143 | 1.13 |
| F b | 0.6095 | 0.5000 | 0.7639 | 0.0089 | 0.0121 | 0.0223 | 0.0144 | 1.14 |
| F a | 0.8437 | 0.0000 | 0.9506 | 0.0166 | 0.0235 | 0.0280 | 0.0227 | 1.79 |
| F b | 0.8107 | 0.5000 | 0.6113 | 0.0103 | 0.0226 | 0.1986 | 0.0772 | 6.09 |
| F b | 0.1620 | 0.5000 | 0.7677 | 0.0096 | 0.0103 | 0.0246 | 0.0148 | 1.17 |
| F b | 0.2733 | 0.5000 | 0.5846 | 0.0083 | 0.0130 | 0.0252 | 0.0155 | 1.22 |
| F a | 0.3777 | 0.0000 | 0.8612 | 0.0093 | 0.0108 | 0.0157 | 0.0120 | 0.95 |
| F a | 0.4644 | 0.0000 | 0.0292 | 0.0127 | 0.0151 | 0.0306 | 0.0195 | 1.54 |
| F a | 0.0983 | 0.0000 | 0.0257 | 0.0138 | 0.0142 | 0.0152 | 0.0144 | 1.14 |
| F a | 0.4019 | 0.0000 | 0.1773 | 0.0092 | 0.0113 | 0.0264 | 0.0156 | 1.23 |
| F a | 0.1468 | 0.0000 | 0.3606 | 0.0104 | 0.0122 | 0.0139 | 0.0122 | 0.96 |
| F a | 0.8613 | 0.0000 | 0.3877 | 0.0108 | 0.0112 | 0.0459 | 0.0226 | 1.79 |
| F a | 0.1699 | 0.0000 | 0.1777 | 0.0096 | 0.0111 | 0.0218 | 0.0142 | 1.12 |
| F b | 0.2745 | 0.5000 | 0.4579 | 0.0082 | 0.0131 | 0.0234 | 0.0149 | 1.18 |
| F b | 0.5820 | 0.5000 | 0.3379 | 0.0094 | 0.0115 | 0.0157 | 0.0122 | 0.96 |
| F b | 0.9398 | 0.5000 | 0.2955 | 0.0097 | 0.0126 | 0.0280 | 0.0168 | 1.32 |
| F a | 0.9433 | 0.0000 | 0.1849 | 0.0114 | 0.0150 | 0.0165 | 0.0143 | 1.13 |
| F b | 0.3823 | 0.5000 | 0.2764 | 0.0088 | 0.0096 | 0.0288 | 0.0157 | 1.24 |
| F a | 0.7249 | 0.0000 | 0.2850 | 0.0099 | 0.0115 | 0.0162 | 0.0125 | 0.99 |
| F b | 0.5716 | 0.5000 | 0.2172 | 0.0107 | 0.0123 | 0.0126 | 0.0119 | 0.94 |
| F b | 0.7036 | 0.5000 | 0.4431 | 0.0102 | 0.0219 | 0.1215 | 0.0512 | 4.04 |
| F a | 0.6834 | 0.0000 | 0.1029 | 0.0165 | 0.0230 | 0.0277 | 0.0224 | 1.77 |
| F b | 0.1629 | 0.5000 | 0.2681 | 0.0099 | 0.0108 | 0.0118 | 0.0108 | 0.85 |
| F b | 0.2867 | 0.5000 | 0.0856 | 0.0082 | 0.0110 | 0.0261 | 0.0151 | 1.19 |
| F a | 0.3848 | 0.0000 | 0.3725 | 0.0091 | 0.0121 | 0.0355 | 0.0189 | 1.49 |
| K b | 0.4997 | 0.5000 | 0.4385 | 0.0131 | 0.0157 | 0.0212 | 0.0167 | 1.31 |
| K b | 0.5203 | 0.5000 | 0.1091 | 0.0130 | 0.0173 | 0.0181 | 0.0161 | 1.27 |
| Ca b | 0.7660 | 0.5000 | 0.7080 | 0.0087 | 0.0092 | 0.0107 | 0.0095 | 0.75 |
| Ca a | 0.0252 | 0.0000 | 0.7718 | 0.0073 | 0.0104 | 0.0157 | 0.0111 | 0.88 |
| Ca a | 0.4955 | 0.0000 | 0.7775 | 0.0067 | 0.0085 | 0.0137 | 0.0097 | 0.76 |
| Ca b | 0.2640 | 0.5000 | 0.8548 | 0.0066 | 0.0076 | 0.0093 | 0.0079 | 0.62 |
| Ca a | 0.2726 | 0.0000 | 0.5234 | 0.0074 | 0.0119 | 0.0135 | 0.0109 | 0.86 |
| Ca b | 0.2777 | 0.5000 | 0.6878 | 0.0069 | 0.0073 | 0.0109 | 0.0083 | 0.66 |
| Ca b | 0.7699 | 0.5000 | 0.3470 | 0.0078 | 0.0079 | 0.0120 | 0.0092 | 0.73 |
| Ca a | 0.0434 | 0.0000 | 0.2675 | 0.0065 | 0.0087 | 0.0180 | 0.0111 | 0.87 |
| Ca a | 0.5231 | 0.0000 | 0.2746 | 0.0070 | 0.0093 | 0.0132 | 0.0099 | 0.78 |
| Ca b | 0.2713 | 0.5000 | 0.3546 | 0.0071 | 0.0074 | 0.0092 | 0.0079 | 0.63 |
| Ca a | 0.2768 | 0.0000 | 0.0208 | 0.0070 | 0.0102 | 0.0126 | 0.0099 | 0.78 |
| Ca b | 0.2878 | 0.5000 | 0.1891 | 0.0069 | 0.0077 | 0.0090 | 0.0079 | 0.62 |
| Rb b | 0.0257 | 0.5000 | 0.9410 | 0.0106 | 0.0145 | 0.0156 | 0.0136 | 1.07 |
| Rb b | 0.7640 | 0.5000 | 0.8624 | 0.0124 | 0.0174 | 0.0178 | 0.0159 | 1.25 |
| Rb b | 0.0311 | 0.5000 | 0.6023 | 0.0114 | 0.0162 | 0.0175 | 0.0150 | 1.19 |
| Rb b | 0.0149 | 0.5000 | 0.4324 | 0.0126 | 0.0129 | 0.0222 | 0.0159 | 1.26 |
| Rb b | 0.0331 | 0.5000 | 0.1080 | 0.0121 | 0.0125 | 0.0240 | 0.0162 | 1.28 |
| Rb b | 0.7785 | 0.5000 | 0.1909 | 0.0103 | 0.0142 | 0.0177 | 0.0141 | 1.11 |
| Au b | 0.7491 | 0.5000 | 0.5285 | 0.0095 | 0.0165 | 0.1018 | 0.0426 | 3.36 |
| Au a | 0.5386 | 0.0000 | 0.9498 | 0.0120 | 0.0129 | 0.0301 | 0.0183 | 1.45 |
| Au a | 0.5699 | 0.0000 | 0.5909 | 0.0092 | 0.0230 | 0.0311 | 0.0211 | 1.67 |
| Au a | 0.7588 | 0.0000 | 0.0252 | 0.0155 | 0.0168 | 0.0231 | 0.0185 | 1.46 |

| T (K) | Mean U of F | Mean U of K | Mean U of Ca | Mean U of Rb | Mean U of Au |
| --- | --- | --- | --- | --- | --- |
| 0 | 0.0046 | 0.0035 | 0.0024 | 0.0024 | 0.0019 |
| 100 | 0.0078 | 0.0063 | 0.0039 | 0.0054 | 0.0086 |
| 200 | 0.0131 | 0.0112 | 0.0066 | 0.0102 | 0.0168 |
| 300 | 0.0189 | 0.0164 | 0.0094 | 0.0151 | 0.0251 |
| 400 | 0.0248 | 0.0217 | 0.0124 | 0.0201 | 0.0335 |
| 600 | 0.0367 | 0.0323 | 0.0184 | 0.0300 | 0.0502 |
| 900 | 0.0548 | 0.0483 | 0.0275 | 0.0449 | 0.0752 |

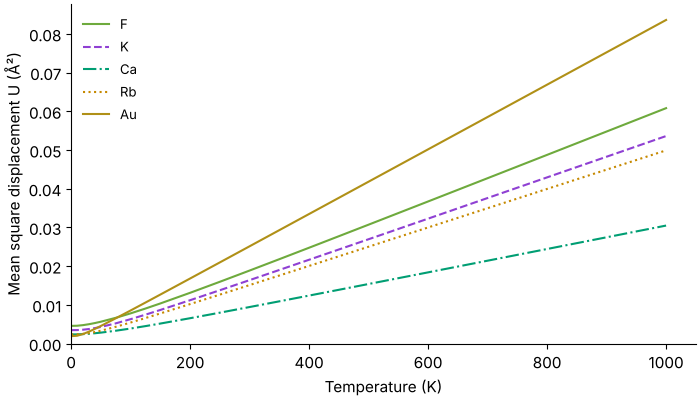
The harmonic mean square displacement along one direction in S5, averaged over directions and over each element's atoms. What remains at 0 K is zero-point motion.

#### The strongest X-ray line, worked through

For 1 0 0, d = 12.2454 Å, so 2θ = 7.21° and sin θ/λ = 0.0408 per Å. Each element's sum is over its atoms in the calculated cell of 60, and holds their phases and thermal factors.

| Element | f (electrons) | Sum, real part | Imaginary part |
| --- | --- | --- | --- |
| F | 8.88 | −1.191 | 3.944 |
| K | 18.44 | −1.988 | −0.125 |
| Ca | 19.37 | −0.751 | 4.238 |
| Rb | 36.28 | 4.198 | −1.324 |
| Au | 78.27 | −1.822 | −2.658 |

Adding f times each sum gives |F| = 150.6 electrons. The line's strength is |F|² times the number of equivalent reflections, 2, times the Lorentz and polarisation factor (1 + cos²2θ)/(sin²θ·cos θ) = 502.4. Neutrons have the same form without the factor 1 + cos²2θ.

#### Lines

From 2θ = 3.1° to 70°, 349 distinct reflections reach 1% of the strongest for X-rays or for neutrons. These are the 150 strongest. Reflections that overlap are listed apart.

| h k l | d (Å) | 2θ (°) | Equivalents | X-ray F (electrons) | X-ray strength (strongest = 100) | Neutron F (fm) | Neutron strength (strongest = 100) |
| --- | --- | --- | --- | --- | --- | --- | --- |
| 0 0 1 | 22.6201 | 3.90 | 2 | 48.9 | 36.1 | 2.0 | 0.6 |
| 1 0 0 | 12.2454 | 7.21 | 2 | 150.6 | 100.0 | 12.2 | 6.9 |
| 0 0 2 | 11.3100 | 7.81 | 2 | 151.9 | 86.8 | 24.3 | 23.4 |
| 1 0 −1 | 10.8821 | 8.12 | 2 | 46.3 | 7.4 | 4.6 | 0.8 |
| 1 0 1 | 10.6588 | 8.29 | 2 | 46.4 | 7.2 | 2.9 | 0.3 |
| 1 0 −2 | 8.4129 | 10.51 | 2 | 128.5 | 34.1 | 5.3 | 0.6 |
| 1 0 2 | 8.2078 | 10.77 | 2 | 111.6 | 24.5 | 4.1 | 0.4 |
| 0 0 3 | 7.5400 | 11.73 | 2 | 120.4 | 24.0 | 4.6 | 0.4 |
| 1 0 −3 | 6.4926 | 13.63 | 2 | 93.7 | 10.7 | 8.8 | 1.0 |
| 1 0 3 | 6.3507 | 13.93 | 2 | 129.9 | 19.7 | 2.8 | 0.1 |
| 2 0 0 | 6.1227 | 14.46 | 2 | 97.5 | 10.3 | 18.6 | 4.0 |
| 2 0 1 | 5.8735 | 15.07 | 2 | 68.2 | 4.6 | 7.3 | 0.6 |
| 0 0 4 | 5.6550 | 15.66 | 2 | 71.9 | 4.8 | 11.4 | 1.3 |
| 2 0 −2 | 5.4410 | 16.28 | 2 | 92.8 | 7.3 | 10.5 | 1.0 |
| 1 0 −4 | 5.1831 | 17.09 | 2 | 98.7 | 7.5 | 11.3 | 1.1 |
| 1 0 4 | 5.0863 | 17.42 | 2 | 94.8 | 6.6 | 8.4 | 0.6 |
| 2 0 −3 | 4.8117 | 18.42 | 2 | 90.0 | 5.3 | 13.5 | 1.3 |
| 2 0 3 | 4.6965 | 18.88 | 2 | 136.3 | 11.7 | 6.7 | 0.3 |
| 0 0 5 | 4.5240 | 19.61 | 2 | 121.9 | 8.6 | 11.1 | 0.8 |
| 1 0 −5 | 4.2782 | 20.75 | 2 | 94.0 | 4.6 | 9.1 | 0.5 |
| 2 0 4 | 4.1039 | 21.64 | 2 | 177.1 | 14.8 | 3.4 | 0.1 |
| 3 0 0 | 4.0818 | 21.76 | 2 | 103.4 | 5.0 | 21.0 | 2.3 |
| 3 0 1 | 3.9997 | 22.21 | 2 | 99.2 | 4.4 | 7.6 | 0.3 |
| 3 0 −3 | 3.6274 | 24.52 | 2 | 126.6 | 5.8 | 19.8 | 1.6 |
| 3 0 3 | 3.5529 | 25.04 | 2 | 123.1 | 5.3 | 25.2 | 2.5 |
| 0 1 1 | 3.5339 | 25.18 | 4 | 153.2 | 16.2 | 29.2 | 6.8 |
| 1 1 0 | 3.4342 | 25.92 | 4 | 224.1 | 32.5 | 34.1 | 8.7 |
| 0 1 2 | 3.4112 | 26.10 | 4 | 99.3 | 6.3 | 28.0 | 5.8 |
| 1 1 −1 | 3.3988 | 26.20 | 4 | 209.2 | 27.7 | 49.9 | 18.2 |
| 1 1 −2 | 3.2924 | 27.06 | 4 | 141.0 | 11.8 | 19.8 | 2.7 |
| 1 1 2 | 3.2797 | 27.17 | 4 | 116.1 | 7.9 | 16.6 | 1.9 |
| 3 0 4 | 3.2715 | 27.24 | 2 | 166.6 | 8.1 | 33.0 | 3.7 |
| 2 0 −6 | 3.2463 | 27.45 | 2 | 522.1 | 78.2 | 61.6 | 12.7 |
| 0 1 3 | 3.2324 | 27.57 | 4 | 208.4 | 24.7 | 23.7 | 3.7 |
| 2 0 6 | 3.1753 | 28.08 | 2 | 563.3 | 86.8 | 63.5 | 13.0 |
| 1 1 −3 | 3.1335 | 28.46 | 4 | 317.8 | 53.7 | 46.2 | 13.3 |
| 2 1 0 | 3.0891 | 28.88 | 4 | 160.9 | 13.3 | 37.3 | 8.5 |
| 2 1 −1 | 3.0658 | 29.10 | 4 | 139.4 | 9.8 | 25.1 | 3.8 |
| 4 0 0 | 3.0614 | 29.15 | 2 | 513.0 | 66.5 | 66.9 | 13.4 |
| 2 1 1 | 3.0555 | 29.20 | 4 | 113.3 | 6.5 | 11.5 | 0.8 |
| 0 1 4 | 3.0235 | 29.52 | 4 | 155.1 | 11.8 | 14.6 | 1.2 |
| 4 0 −2 | 2.9736 | 30.03 | 2 | 244.0 | 14.1 | 48.2 | 6.6 |
| 2 1 2 | 2.9705 | 30.06 | 4 | 137.3 | 8.9 | 21.7 | 2.7 |
| 4 0 2 | 2.9367 | 30.41 | 2 | 170.9 | 6.7 | 63.9 | 11.3 |
| 1 1 4 | 2.9263 | 30.52 | 4 | 92.6 | 3.9 | 32.2 | 5.7 |
| 2 1 −3 | 2.8711 | 31.13 | 4 | 292.2 | 37.4 | 55.3 | 16.2 |
| 4 0 −3 | 2.8613 | 31.24 | 2 | 165.6 | 6.0 | 37.0 | 3.6 |
| 2 1 3 | 2.8460 | 31.41 | 4 | 168.8 | 12.3 | 19.7 | 2.0 |
| 0 1 5 | 2.8063 | 31.86 | 4 | 138.3 | 8.0 | 11.0 | 0.6 |
| 3 0 −6 | 2.8043 | 31.89 | 2 | 171.4 | 6.1 | 30.4 | 2.3 |
| 1 1 −5 | 2.7446 | 32.60 | 4 | 194.0 | 14.9 | 12.7 | 0.8 |
| 3 0 6 | 2.7359 | 32.71 | 2 | 196.3 | 7.6 | 26.0 | 1.6 |
| 2 1 −4 | 2.7253 | 32.84 | 4 | 40.1 | 0.6 | 30.4 | 4.4 |
| 3 1 0 | 2.6905 | 33.27 | 4 | 210.4 | 16.8 | 69.7 | 22.7 |
| 3 1 1 | 2.6666 | 33.58 | 4 | 190.0 | 13.4 | 27.5 | 3.5 |
| 3 1 −2 | 2.6272 | 34.10 | 4 | 185.7 | 12.4 | 46.1 | 9.5 |
| 0 1 6 | 2.5952 | 34.53 | 4 | 18.4 | 0.1 | 70.6 | 21.7 |
| 2 0 −8 | 2.5915 | 34.58 | 2 | 209.2 | 7.6 | 15.7 | 0.5 |
| 2 1 −5 | 2.5660 | 34.94 | 4 | 161.7 | 8.9 | 36.2 | 5.6 |
| 1 1 −6 | 2.5476 | 35.20 | 4 | 255.1 | 21.9 | 86.5 | 31.5 |
| 3 1 −3 | 2.5472 | 35.20 | 4 | 133.2 | 6.0 | 33.4 | 4.7 |
| 2 1 5 | 2.5364 | 35.36 | 4 | 138.7 | 6.4 | 41.6 | 7.2 |
| 1 1 6 | 2.5301 | 35.45 | 4 | 238.6 | 18.8 | 94.0 | 36.7 |
| 3 1 3 | 2.5211 | 35.58 | 4 | 285.2 | 26.7 | 39.5 | 6.4 |
| 1 0 9 | 2.4501 | 36.65 | 2 | 28.2 | 0.1 | 52.9 | 5.5 |
| 5 0 0 | 2.4491 | 36.66 | 2 | 207.0 | 6.6 | 40.2 | 3.2 |
| 3 1 4 | 2.4143 | 37.21 | 4 | 116.3 | 4.0 | 34.1 | 4.4 |
| 5 0 −2 | 2.4060 | 37.35 | 2 | 97.9 | 1.4 | 81.0 | 12.4 |
| 5 0 2 | 2.3814 | 37.74 | 2 | 49.8 | 0.4 | 89.8 | 14.9 |
| 2 1 6 | 2.3749 | 37.85 | 4 | 82.5 | 1.9 | 45.4 | 7.6 |
| 3 0 −8 | 2.3517 | 38.24 | 2 | 224.6 | 7.1 | 63.7 | 7.3 |
| 4 0 6 | 2.3482 | 38.30 | 2 | 125.8 | 2.2 | 58.3 | 6.1 |
| 1 1 7 | 2.3453 | 38.35 | 4 | 29.0 | 0.2 | 48.2 | 8.4 |
| 4 1 0 | 2.3261 | 38.68 | 4 | 181.0 | 8.9 | 90.9 | 29.3 |
| 4 1 1 | 2.3094 | 38.97 | 4 | 225.3 | 13.6 | 46.5 | 7.6 |
| 2 0 9 | 2.3051 | 39.04 | 2 | 121.6 | 2.0 | 55.6 | 5.4 |
| 3 0 8 | 2.2978 | 39.17 | 2 | 230.8 | 7.1 | 86.9 | 13.1 |
| 3 1 5 | 2.2961 | 39.20 | 4 | 193.8 | 10.0 | 27.1 | 2.5 |
| 4 1 −2 | 2.2869 | 39.37 | 4 | 102.7 | 2.8 | 71.5 | 17.5 |
| 0 0 10 | 2.2620 | 39.82 | 2 | 32.1 | 0.1 | 51.7 | 4.5 |
| 0 1 8 | 2.2184 | 40.64 | 4 | 155.6 | 5.9 | 98.2 | 31.3 |
| 1 0 10 | 2.2146 | 40.71 | 2 | 167.8 | 3.4 | 57.1 | 5.3 |
| 4 1 3 | 2.2110 | 40.78 | 4 | 247.3 | 14.8 | 24.2 | 1.9 |
| 1 1 −8 | 2.1903 | 41.18 | 4 | 154.0 | 5.6 | 23.6 | 1.8 |
| 1 1 8 | 2.1754 | 41.48 | 4 | 148.2 | 5.1 | 25.6 | 2.0 |
| 3 1 6 | 2.1733 | 41.52 | 4 | 198.4 | 9.2 | 42.7 | 5.7 |
| 4 1 −4 | 2.1656 | 41.67 | 4 | 291.6 | 19.7 | 126.8 | 49.9 |
| 2 0 −10 | 2.1391 | 42.21 | 2 | 39.4 | 0.2 | 59.4 | 5.3 |
| 4 1 4 | 2.1371 | 42.25 | 4 | 239.9 | 12.9 | 127.9 | 49.5 |
| 4 0 −8 | 2.1032 | 42.97 | 2 | 199.9 | 4.3 | 94.2 | 13.0 |
| 0 1 9 | 2.0566 | 43.99 | 4 | 204.0 | 8.5 | 29.8 | 2.5 |
| 1 1 9 | 2.0215 | 44.80 | 4 | 274.0 | 14.8 | 49.5 | 6.7 |
| 5 1 −2 | 1.9965 | 45.39 | 4 | 174.1 | 5.8 | 35.9 | 3.4 |
| 4 1 −6 | 1.9964 | 45.39 | 4 | 100.0 | 1.9 | 66.4 | 11.8 |
| 3 1 −8 | 1.9652 | 46.15 | 4 | 165.9 | 5.1 | 27.8 | 2.0 |
| 4 1 6 | 1.9632 | 46.21 | 4 | 186.4 | 6.4 | 86.9 | 19.5 |
| 5 1 −3 | 1.9621 | 46.23 | 4 | 174.9 | 5.6 | 21.4 | 1.2 |
| 2 1 9 | 1.9378 | 46.85 | 4 | 190.2 | 6.4 | 26.2 | 1.7 |
| 5 1 −4 | 1.9155 | 47.42 | 4 | 75.3 | 1.0 | 88.7 | 19.5 |
| 5 1 4 | 1.8909 | 48.08 | 4 | 155.9 | 4.1 | 65.2 | 10.3 |
| 0 0 12 | 1.8850 | 48.24 | 2 | 558.9 | 26.0 | 210.7 | 53.4 |
| 1 1 10 | 1.8831 | 48.29 | 4 | 83.6 | 1.2 | 64.9 | 10.1 |
| 4 1 7 | 1.8712 | 48.62 | 4 | 129.0 | 2.7 | 57.9 | 8.0 |
| 3 1 −9 | 1.8518 | 49.16 | 4 | 201.5 | 6.5 | 43.4 | 4.4 |
| 4 0 −10 | 1.8412 | 49.46 | 2 | 151.8 | 1.8 | 62.5 | 4.5 |
| 2 1 −10 | 1.8360 | 49.61 | 4 | 250.1 | 9.8 | 84.6 | 16.4 |
| 2 1 10 | 1.8143 | 50.25 | 4 | 178.3 | 4.8 | 46.5 | 4.9 |
| 6 0 −6 | 1.8137 | 50.27 | 2 | 382.0 | 11.1 | 120.2 | 16.2 |
| 4 1 −8 | 1.8131 | 50.28 | 4 | 184.0 | 5.1 | 95.2 | 20.3 |
| 0 2 0 | 1.7889 | 51.01 | 2 | 661.5 | 32.0 | 302.1 | 100.0 |
| 0 1 11 | 1.7829 | 51.20 | 4 | 189.3 | 5.2 | 45.3 | 4.5 |
| 4 1 8 | 1.7800 | 51.29 | 4 | 178.9 | 4.6 | 109.4 | 26.0 |
| 6 0 6 | 1.7765 | 51.39 | 2 | 446.7 | 14.4 | 133.6 | 19.3 |
| 5 1 6 | 1.7662 | 51.71 | 4 | 176.5 | 4.4 | 25.5 | 1.4 |
| 1 1 11 | 1.7589 | 51.95 | 4 | 257.8 | 9.3 | 54.7 | 6.4 |
| 6 1 −2 | 1.7572 | 52.00 | 4 | 176.4 | 4.4 | 58.7 | 7.3 |
| 6 1 2 | 1.7456 | 52.37 | 4 | 186.1 | 4.8 | 70.0 | 10.3 |
| 6 0 −7 | 1.7452 | 52.38 | 2 | 173.4 | 2.1 | 65.7 | 4.5 |
| 3 0 −12 | 1.7277 | 52.96 | 2 | 194.1 | 2.5 | 67.7 | 4.7 |
| 4 1 −9 | 1.7234 | 53.10 | 4 | 196.5 | 5.2 | 43.4 | 3.9 |
| 2 1 −11 | 1.7217 | 53.15 | 4 | 91.0 | 1.1 | 47.0 | 4.5 |
| 6 1 −5 | 1.6627 | 55.20 | 4 | 197.4 | 4.8 | 35.1 | 2.4 |
| 5 1 −8 | 1.6603 | 55.29 | 4 | 155.6 | 3.0 | 52.2 | 5.2 |
| 5 1 8 | 1.6285 | 56.46 | 4 | 128.4 | 1.9 | 69.1 | 8.9 |
| 4 0 −12 | 1.6232 | 56.66 | 2 | 301.3 | 5.2 | 51.3 | 2.4 |
| 4 0 12 | 1.5877 | 58.05 | 2 | 391.3 | 8.4 | 63.0 | 3.5 |
| 6 1 −7 | 1.5685 | 58.83 | 4 | 149.7 | 2.4 | 54.1 | 5.1 |
| 2 2 −6 | 1.5668 | 58.90 | 4 | 361.3 | 13.8 | 60.9 | 6.5 |
| 5 1 9 | 1.5595 | 59.20 | 4 | 212.2 | 4.7 | 32.0 | 1.8 |
| 2 2 6 | 1.5586 | 59.24 | 4 | 389.1 | 15.8 | 61.4 | 6.5 |
| 4 2 0 | 1.5445 | 59.83 | 4 | 351.8 | 12.6 | 58.5 | 5.8 |
| 8 0 0 | 1.5307 | 60.43 | 2 | 294.0 | 4.3 | 92.2 | 7.1 |
| 4 2 2 | 1.5278 | 60.56 | 4 | 95.3 | 0.9 | 57.2 | 5.5 |
| 5 1 −10 | 1.5226 | 60.78 | 4 | 76.2 | 0.6 | 62.3 | 6.5 |
| 8 0 2 | 1.5119 | 61.26 | 2 | 92.2 | 0.4 | 76.3 | 4.8 |
| 5 1 10 | 1.4920 | 62.17 | 4 | 59.2 | 0.3 | 59.7 | 5.7 |
| 6 1 8 | 1.4876 | 62.37 | 4 | 121.5 | 1.4 | 62.5 | 6.3 |
| 0 1 14 | 1.4725 | 63.08 | 4 | 136.1 | 1.7 | 65.1 | 6.7 |
| 4 1 12 | 1.4512 | 64.12 | 4 | 81.1 | 0.6 | 54.6 | 4.6 |
| 5 2 −2 | 1.4356 | 64.90 | 4 | 56.6 | 0.3 | 78.9 | 9.4 |
| 6 1 9 | 1.4342 | 64.97 | 4 | 231.6 | 4.6 | 67.2 | 6.8 |
| 5 2 2 | 1.4303 | 65.17 | 4 | 23.6 | 0.0 | 79.4 | 9.5 |
| 3 2 −8 | 1.4238 | 65.51 | 4 | 142.7 | 1.7 | 59.0 | 5.2 |
| 4 2 6 | 1.4230 | 65.55 | 4 | 89.5 | 0.7 | 55.5 | 4.6 |
| 3 2 8 | 1.4116 | 66.15 | 4 | 139.3 | 1.6 | 73.0 | 7.8 |
| 6 1 −10 | 1.4101 | 66.22 | 4 | 203.2 | 3.4 | 89.1 | 11.7 |
| 0 2 10 | 1.4031 | 66.59 | 4 | 10.3 | 0.0 | 55.4 | 4.5 |
| 2 2 −10 | 1.3723 | 68.30 | 4 | 20.0 | 0.0 | 56.7 | 4.5 |
| 4 2 −8 | 1.3627 | 68.85 | 4 | 136.9 | 1.4 | 82.8 | 9.5 |
| 9 0 0 | 1.3606 | 68.96 | 2 | 15.1 | 0.0 | 94.9 | 6.2 |

### Limits

As a test, six supercells were drawn from the harmonic phonons' own distribution of displacements, with zero-point motion. This is the rms force that the harmonic constants miss in them, as a share of the whole, at the first of 100, 300 and 600 K where it passes 40%. The test's supercell is smaller than the phonons', and has harmonic constants of its own. A large share need not shift an element's mean frequency much.

| T (K) | All atoms of S5 | F | K | Ca | Rb | Au |
| --- | --- | --- | --- | --- | --- | --- |
| 300 | 36% | 36% | 40% | 36% | 34% | 33% |
| 600 | 47% | 48% | 56% | 47% | 52% | 40% |

Texture, absorption, anomalous scattering and diffuse scattering are left out. In S5 47% of the rms force at 600 K isn't harmonic, so its values at that temperature and above are rough. For K in S5 40% of the rms force isn't harmonic at 300 K, so that element's motion is rough from there. No separate long-range electric term is added to the phonons, so the splitting of longitudinal from transverse optical modes is missing at Γ and rough near it.

## Local structure and the atoms' vibrations of polymorph S5

The phonons here are calculated in the learned interatomic potential that was used for the structure search.

Total scattering and X-ray absorption fine structure see distances between atoms, blurred by vibration. Neighbours tend to move together, so the blur is less than their separate motions would give. For two atoms joined by the unit vector d, the mean square relative displacement is σ² = d·U₁·d + d·U₂·d − 2⟨(d·u₁)(d·u₂)⟩, where U is an atom's own mean square displacement and the last term is summed over all the phonons with their phases.

### Polymorph S5

The phonons are the learned potential's, from a supercell of 2940 atoms and a mesh of 18×6×2 wave vectors. Distances are those of its static structure, with no thermal expansion.

#### Near contacts

Each row is a set of contacts that symmetry makes equal, in the first shell of its two elements. Two elements are listed if their shortest distance is within 1.25 times the larger of their nearest-neighbour distances. A shell ends at the widest gap in their distances that begins within 1.35 times the shortest. σ² is in Å². The last column is the share of the two atoms' separate motion at 300 K that their moving together removes.

| Pair | Length (Å) | In the primitive cell | σ² at 20 K | σ² at 100 K | σ² at 200 K | σ² at 300 K | σ² at 450 K | σ² at 600 K | Correlation |
| --- | --- | --- | --- | --- | --- | --- | --- | --- | --- |
| K–F | 2.497 | 1 | 0.0051 | 0.0057 | 0.0077 | 0.0104 | 0.0148 | 0.0193 | 72% |
| K–F | 2.507 | 1 | 0.0051 | 0.0056 | 0.0076 | 0.0102 | 0.0144 | 0.0189 | 59% |
| K–F | 2.514 | 1 | 0.0051 | 0.0057 | 0.0078 | 0.0105 | 0.0149 | 0.0194 | 57% |
| K–F | 2.620 | 2 | 0.0062 | 0.0075 | 0.0111 | 0.0154 | 0.0223 | 0.0293 | 60% |
| K–F | 2.626 | 2 | 0.0062 | 0.0076 | 0.0115 | 0.0160 | 0.0232 | 0.0306 | 56% |
| K–F | 2.692 | 2 | 0.0074 | 0.0098 | 0.0157 | 0.0223 | 0.0326 | 0.0430 | 46% |
| K–F | 2.694 | 2 | 0.0067 | 0.0090 | 0.0142 | 0.0201 | 0.0293 | 0.0387 | 34% |
| K–F | 2.803 | 2 | 0.0078 | 0.0112 | 0.0184 | 0.0263 | 0.0386 | 0.0511 | 17% |
| K–F | 2.819 | 1 | 0.0085 | 0.0118 | 0.0194 | 0.0279 | 0.0410 | 0.0543 | 26% |
| K–F | 2.908 | 1 | 0.0097 | 0.0143 | 0.0242 | 0.0351 | 0.0518 | 0.0686 | 14% |
| Ca–F | 2.184 | 1 | 0.0036 | 0.0036 | 0.0042 | 0.0052 | 0.0069 | 0.0088 | 80% |
| Ca–F | 2.192 | 1 | 0.0037 | 0.0037 | 0.0043 | 0.0054 | 0.0072 | 0.0092 | 80% |
| Ca–F | 2.213 | 1 | 0.0039 | 0.0040 | 0.0047 | 0.0060 | 0.0081 | 0.0104 | 75% |
| Ca–F | 2.253 | 2 | 0.0039 | 0.0041 | 0.0050 | 0.0064 | 0.0088 | 0.0113 | 69% |
| Ca–F | 2.254 | 2 | 0.0040 | 0.0042 | 0.0051 | 0.0065 | 0.0089 | 0.0115 | 63% |
| Ca–F | 2.256 | 2 | 0.0041 | 0.0043 | 0.0053 | 0.0069 | 0.0095 | 0.0122 | 66% |
| Ca–F | 2.257 | 1 | 0.0039 | 0.0041 | 0.0050 | 0.0064 | 0.0087 | 0.0112 | 63% |
| Ca–F | 2.259 | 1 | 0.0039 | 0.0042 | 0.0051 | 0.0066 | 0.0090 | 0.0117 | 62% |
| Ca–F | 2.261 | 2 | 0.0040 | 0.0041 | 0.0051 | 0.0065 | 0.0089 | 0.0115 | 62% |
| Ca–F | 2.266 | 2 | 0.0041 | 0.0042 | 0.0051 | 0.0066 | 0.0090 | 0.0116 | 64% |
| Ca–F | 2.276 | 2 | 0.0042 | 0.0044 | 0.0055 | 0.0071 | 0.0098 | 0.0127 | 60% |
| Ca–F | 2.278 | 2 | 0.0042 | 0.0045 | 0.0056 | 0.0072 | 0.0100 | 0.0130 | 66% |
| Ca–F | 2.279 | 1 | 0.0038 | 0.0042 | 0.0055 | 0.0072 | 0.0100 | 0.0129 | 70% |
| Ca–F | 2.279 | 2 | 0.0043 | 0.0045 | 0.0057 | 0.0074 | 0.0102 | 0.0132 | 60% |
| Ca–F | 2.282 | 2 | 0.0043 | 0.0046 | 0.0058 | 0.0075 | 0.0104 | 0.0134 | 60% |
| Ca–F | 2.290 | 2 | 0.0044 | 0.0046 | 0.0059 | 0.0077 | 0.0107 | 0.0138 | 61% |
| Ca–F | 2.290 | 2 | 0.0045 | 0.0048 | 0.0061 | 0.0080 | 0.0112 | 0.0146 | 62% |
| Ca–F | 2.291 | 2 | 0.0042 | 0.0045 | 0.0056 | 0.0073 | 0.0101 | 0.0131 | 61% |
| Ca–F | 2.291 | 1 | 0.0041 | 0.0044 | 0.0055 | 0.0070 | 0.0098 | 0.0126 | 74% |
| Ca–F | 2.293 | 1 | 0.0044 | 0.0047 | 0.0060 | 0.0079 | 0.0110 | 0.0143 | 60% |
| Ca–F | 2.295 | 2 | 0.0044 | 0.0047 | 0.0060 | 0.0078 | 0.0109 | 0.0141 | 56% |
| Ca–F | 2.299 | 2 | 0.0044 | 0.0046 | 0.0059 | 0.0077 | 0.0107 | 0.0138 | 57% |
| Ca–F | 2.299 | 2 | 0.0043 | 0.0045 | 0.0057 | 0.0074 | 0.0103 | 0.0134 | 62% |
| Ca–F | 2.300 | 1 | 0.0044 | 0.0046 | 0.0059 | 0.0077 | 0.0107 | 0.0138 | 59% |
| Ca–F | 2.301 | 2 | 0.0043 | 0.0046 | 0.0058 | 0.0075 | 0.0105 | 0.0136 | 59% |
| Ca–F | 2.303 | 2 | 0.0048 | 0.0051 | 0.0067 | 0.0089 | 0.0125 | 0.0162 | 62% |
| Ca–F | 2.303 | 1 | 0.0044 | 0.0047 | 0.0060 | 0.0078 | 0.0108 | 0.0140 | 58% |
| Ca–F | 2.304 | 2 | 0.0045 | 0.0049 | 0.0063 | 0.0083 | 0.0117 | 0.0152 | 57% |
| Ca–F | 2.309 | 1 | 0.0043 | 0.0046 | 0.0059 | 0.0077 | 0.0108 | 0.0140 | 72% |
| Ca–F | 2.310 | 1 | 0.0043 | 0.0046 | 0.0059 | 0.0077 | 0.0107 | 0.0139 | 56% |
| Ca–F | 2.310 | 2 | 0.0044 | 0.0047 | 0.0061 | 0.0080 | 0.0111 | 0.0145 | 62% |
| Ca–F | 2.319 | 2 | 0.0046 | 0.0049 | 0.0064 | 0.0085 | 0.0119 | 0.0154 | 56% |
| Ca–F | 2.325 | 1 | 0.0046 | 0.0051 | 0.0067 | 0.0089 | 0.0125 | 0.0163 | 54% |
| Ca–F | 2.327 | 1 | 0.0044 | 0.0049 | 0.0064 | 0.0084 | 0.0118 | 0.0153 | 59% |
| Ca–F | 2.330 | 1 | 0.0044 | 0.0048 | 0.0062 | 0.0082 | 0.0115 | 0.0149 | 54% |
| Ca–F | 2.330 | 1 | 0.0043 | 0.0047 | 0.0060 | 0.0078 | 0.0109 | 0.0141 | 50% |
| Ca–F | 2.335 | 1 | 0.0043 | 0.0046 | 0.0059 | 0.0078 | 0.0108 | 0.0140 | 51% |
| Ca–F | 2.335 | 1 | 0.0043 | 0.0049 | 0.0067 | 0.0090 | 0.0127 | 0.0165 | 65% |
| Ca–F | 2.335 | 1 | 0.0047 | 0.0051 | 0.0067 | 0.0089 | 0.0125 | 0.0163 | 52% |
| Ca–F | 2.335 | 1 | 0.0043 | 0.0047 | 0.0060 | 0.0079 | 0.0110 | 0.0143 | 51% |
| Ca–F | 2.345 | 2 | 0.0049 | 0.0053 | 0.0070 | 0.0093 | 0.0132 | 0.0172 | 52% |
| Ca–F | 2.348 | 1 | 0.0052 | 0.0058 | 0.0080 | 0.0107 | 0.0153 | 0.0200 | 55% |
| Ca–F | 2.348 | 1 | 0.0044 | 0.0048 | 0.0062 | 0.0081 | 0.0113 | 0.0147 | 50% |
| Ca–F | 2.351 | 2 | 0.0046 | 0.0055 | 0.0077 | 0.0103 | 0.0147 | 0.0192 | 58% |
| Ca–F | 2.373 | 1 | 0.0049 | 0.0056 | 0.0078 | 0.0105 | 0.0150 | 0.0196 | 58% |
| Ca–F | 2.380 | 1 | 0.0049 | 0.0055 | 0.0075 | 0.0101 | 0.0144 | 0.0188 | 45% |
| Ca–F | 2.382 | 2 | 0.0055 | 0.0062 | 0.0088 | 0.0119 | 0.0170 | 0.0223 | 45% |
| Ca–F | 2.402 | 1 | 0.0051 | 0.0060 | 0.0084 | 0.0114 | 0.0163 | 0.0214 | 45% |
| Ca–F | 2.403 | 1 | 0.0062 | 0.0077 | 0.0116 | 0.0161 | 0.0234 | 0.0308 | 40% |
| Ca–F | 2.408 | 2 | 0.0060 | 0.0070 | 0.0103 | 0.0142 | 0.0205 | 0.0269 | 41% |
| Ca–F | 2.415 | 1 | 0.0057 | 0.0065 | 0.0094 | 0.0129 | 0.0184 | 0.0242 | 45% |
| Ca–F | 2.450 | 2 | 0.0063 | 0.0078 | 0.0119 | 0.0166 | 0.0241 | 0.0317 | 41% |
| Ca–F | 2.460 | 1 | 0.0066 | 0.0080 | 0.0120 | 0.0168 | 0.0243 | 0.0320 | 28% |
| Ca–F | 2.484 | 2 | 0.0067 | 0.0088 | 0.0138 | 0.0195 | 0.0284 | 0.0375 | 30% |
| Ca–F | 2.567 | 1 | 0.0087 | 0.0123 | 0.0204 | 0.0293 | 0.0432 | 0.0571 | 6% |
| Ca–F | 2.581 | 1 | 0.0101 | 0.0171 | 0.0302 | 0.0440 | 0.0651 | 0.0864 | −16% |
| Ca–F | 2.614 | 1 | 0.0092 | 0.0138 | 0.0234 | 0.0338 | 0.0499 | 0.0661 | −2% |
| Ca–F | 2.619 | 1 | 0.0089 | 0.0127 | 0.0213 | 0.0307 | 0.0453 | 0.0599 | 2% |
| Ca–F | 2.860 | 1 | 0.0117 | 0.0212 | 0.0381 | 0.0559 | 0.0831 | 0.1104 | −19% |
| Ca–F | 2.882 | 1 | 0.0143 | 0.0300 | 0.0556 | 0.0822 | 0.1224 | 0.1629 | −32% |
| Rb–F | 2.604 | 1 | 0.0043 | 0.0048 | 0.0065 | 0.0088 | 0.0125 | 0.0164 | 60% |
| Rb–F | 2.614 | 1 | 0.0043 | 0.0049 | 0.0068 | 0.0093 | 0.0132 | 0.0173 | 58% |
| Rb–F | 2.627 | 1 | 0.0045 | 0.0052 | 0.0074 | 0.0102 | 0.0146 | 0.0191 | 63% |
| Rb–F | 2.640 | 1 | 0.0045 | 0.0052 | 0.0074 | 0.0101 | 0.0145 | 0.0190 | 55% |
| Rb–F | 2.685 | 1 | 0.0050 | 0.0061 | 0.0090 | 0.0125 | 0.0181 | 0.0238 | 67% |
| Rb–F | 2.688 | 2 | 0.0050 | 0.0058 | 0.0085 | 0.0118 | 0.0170 | 0.0223 | 54% |
| Rb–F | 2.689 | 2 | 0.0050 | 0.0061 | 0.0092 | 0.0128 | 0.0184 | 0.0242 | 65% |
| Rb–F | 2.700 | 2 | 0.0052 | 0.0061 | 0.0091 | 0.0126 | 0.0182 | 0.0239 | 53% |
| Rb–F | 2.723 | 2 | 0.0054 | 0.0066 | 0.0100 | 0.0139 | 0.0202 | 0.0266 | 50% |
| Rb–F | 2.742 | 2 | 0.0056 | 0.0069 | 0.0106 | 0.0149 | 0.0216 | 0.0285 | 47% |
| Rb–F | 2.746 | 2 | 0.0055 | 0.0067 | 0.0101 | 0.0142 | 0.0206 | 0.0271 | 47% |
| Rb–F | 2.751 | 2 | 0.0051 | 0.0067 | 0.0102 | 0.0144 | 0.0209 | 0.0275 | 43% |
| Rb–F | 2.755 | 2 | 0.0057 | 0.0070 | 0.0106 | 0.0149 | 0.0217 | 0.0286 | 50% |
| Rb–F | 2.797 | 2 | 0.0057 | 0.0080 | 0.0128 | 0.0182 | 0.0266 | 0.0352 | 38% |
| Rb–F | 2.837 | 2 | 0.0065 | 0.0093 | 0.0153 | 0.0220 | 0.0323 | 0.0427 | 46% |
| Rb–F | 2.849 | 2 | 0.0065 | 0.0094 | 0.0156 | 0.0224 | 0.0329 | 0.0435 | 41% |
| Rb–F | 2.869 | 2 | 0.0060 | 0.0084 | 0.0137 | 0.0195 | 0.0286 | 0.0377 | 32% |
| Rb–F | 2.873 | 2 | 0.0062 | 0.0095 | 0.0158 | 0.0227 | 0.0333 | 0.0441 | 27% |
| Rb–F | 2.883 | 1 | 0.0068 | 0.0097 | 0.0161 | 0.0231 | 0.0339 | 0.0449 | 32% |
| Rb–F | 2.886 | 2 | 0.0062 | 0.0090 | 0.0149 | 0.0213 | 0.0313 | 0.0414 | 25% |
| Rb–F | 2.892 | 2 | 0.0069 | 0.0103 | 0.0173 | 0.0249 | 0.0367 | 0.0486 | 36% |
| Rb–F | 2.901 | 2 | 0.0062 | 0.0094 | 0.0157 | 0.0225 | 0.0331 | 0.0438 | 29% |
| Rb–F | 2.930 | 2 | 0.0064 | 0.0094 | 0.0156 | 0.0224 | 0.0329 | 0.0436 | 28% |
| Rb–F | 2.966 | 1 | 0.0079 | 0.0112 | 0.0190 | 0.0274 | 0.0404 | 0.0535 | 25% |
| Rb–F | 2.984 | 1 | 0.0081 | 0.0122 | 0.0208 | 0.0302 | 0.0446 | 0.0591 | 25% |
| Rb–F | 3.025 | 1 | 0.0087 | 0.0138 | 0.0240 | 0.0350 | 0.0518 | 0.0687 | 17% |
| Rb–F | 3.125 | 1 | 0.0094 | 0.0161 | 0.0287 | 0.0420 | 0.0624 | 0.0828 | 9% |
| Rb–F | 3.193 | 1 | 0.0087 | 0.0141 | 0.0247 | 0.0360 | 0.0532 | 0.0706 | 8% |
| Rb–F | 3.219 | 1 | 0.0094 | 0.0165 | 0.0295 | 0.0433 | 0.0642 | 0.0852 | −2% |
| Au–F | 1.971 | 1 | 0.0018 | 0.0018 | 0.0019 | 0.0022 | 0.0027 | 0.0034 | 89% |
| Au–F | 1.974 | 1 | 0.0018 | 0.0018 | 0.0020 | 0.0022 | 0.0028 | 0.0034 | 89% |
| Au–F | 1.978 | 1 | 0.0019 | 0.0019 | 0.0020 | 0.0023 | 0.0029 | 0.0035 | 93% |
| Au–F | 1.981 | 1 | 0.0019 | 0.0019 | 0.0020 | 0.0023 | 0.0029 | 0.0036 | 93% |
| Au–F | 1.993 | 1 | 0.0020 | 0.0020 | 0.0021 | 0.0025 | 0.0031 | 0.0039 | 90% |
| Au–F | 2.008 | 1 | 0.0020 | 0.0021 | 0.0022 | 0.0026 | 0.0033 | 0.0041 | 90% |
| Au–F | 2.010 | 1 | 0.0020 | 0.0021 | 0.0023 | 0.0026 | 0.0034 | 0.0042 | 87% |
| Au–F | 2.021 | 1 | 0.0021 | 0.0021 | 0.0023 | 0.0027 | 0.0035 | 0.0044 | 86% |

Where a shell is narrow, a measurement sees its thermal σ² and the static variance of its lengths added together. By kind, and split at any gap of over 0.2 Å, these are:

| Pair | Contacts in the primitive cell | Mean length (Å) | Static variance (Å²) | Thermal σ² at 20 K (Å²) | At 300 K | Range of lengths (Å) | Range of σ² at 300 K |
| --- | --- | --- | --- | --- | --- | --- | --- |
| K–F | 15 | 2.674 | 0.0137 | 0.0068 | 0.0196 | 2.497 to 2.908 | 0.0102 to 0.0351 |
| Ca–F from 2.18 Å | 84 | 2.329 | 0.0070 | 0.0048 | 0.0101 | 2.184 to 2.619 | 0.0052 to 0.0440 |
| Ca–F from 2.86 Å | 2 | 2.871 | 0.0001 | 0.0130 | 0.0691 | 2.860 to 2.882 | 0.0559 to 0.0822 |
| Rb–F | 46 | 2.822 | 0.0194 | 0.0061 | 0.0195 | 2.604 to 3.219 | 0.0088 to 0.0433 |
| Au–F | 8 | 1.992 | 0.0003 | 0.0020 | 0.0024 | 1.971 to 2.021 | 0.0022 to 0.0027 |

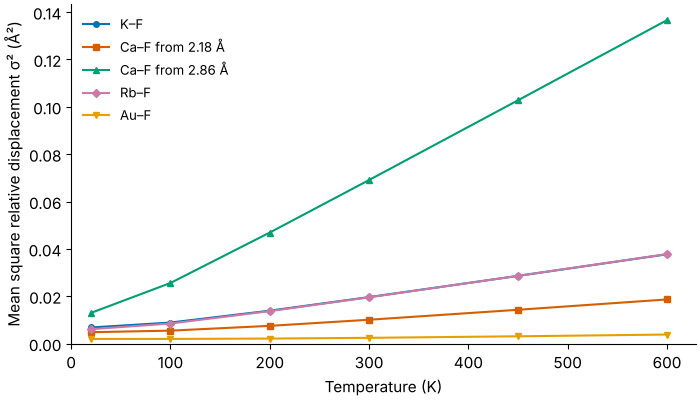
The mean σ² of each kind of near contact in S5. A stiff bond has a small value that rises slowly.

#### Pair distribution

Every pair within 13.5 Å adds a Gaussian of variance σ² at its distance. With ρᵢⱼ(r) the pairs of two elements per Å and per atom, each counted from both of its atoms, ρ the atoms per Å³ and w an element's weight, G(r) = Σ wᵢ·wⱼ·ρᵢⱼ(r)/(⟨w⟩²·r) − 4πr·ρ. Here ρ = 1/16.346. For X-rays w is taken as the atomic number, and for neutrons it is the natural element's scattering length in pymatgen's table. At 300 K, in 1/Å²:

| r (Å) | X-rays | neutrons |
| --- | --- | --- |
| 1.20 | −0.92 | −0.92 |
| 1.30 | −1.00 | −1.00 |
| 1.40 | −1.08 | −1.08 |
| 1.50 | −1.15 | −1.15 |
| 1.60 | −1.23 | −1.23 |
| 1.70 | −1.31 | −1.31 |
| 1.80 | −1.38 | −1.38 |
| 1.90 | −1.01 | −1.15 |
| 2.00 | 0.44 | −0.18 |
| 2.10 | −1.10 | −1.00 |
| 2.20 | −0.28 | 0.64 |
| 2.30 | 0.50 | 1.98 |
| 2.40 | −0.37 | 0.56 |
| 2.50 | −0.98 | −0.39 |
| 2.60 | −0.67 | 0.32 |
| 2.70 | −0.24 | 1.40 |
| 2.80 | −0.26 | 1.62 |
| 2.90 | −0.57 | 0.96 |
| 3.00 | −0.73 | 0.18 |
| 3.10 | −0.59 | −0.32 |
| 3.20 | −0.34 | −0.69 |
| 3.30 | −0.11 | −0.91 |
| 3.40 | 0.40 | −0.66 |
| 3.50 | 1.35 | 0.07 |
| 3.60 | 1.73 | 0.31 |
| 3.70 | 1.52 | −0.01 |
| 3.80 | 1.85 | −0.02 |
| 3.90 | 2.39 | 0.24 |
| 4.00 | 2.64 | 0.41 |
| 4.10 | 2.38 | 0.36 |
| 4.20 | 1.55 | 0.31 |
| 4.30 | 0.38 | 0.20 |
| 4.40 | −0.58 | 0.16 |
| 4.50 | −0.99 | 0.23 |
| 4.60 | −1.03 | 0.06 |
| 4.70 | −0.98 | −0.35 |
| 4.80 | −0.90 | −0.60 |
| 4.90 | −0.67 | −0.54 |
| 5.00 | −0.36 | −0.35 |
| 5.10 | −0.24 | −0.28 |
| 5.20 | −0.44 | −0.36 |
| 5.30 | −0.86 | −0.48 |
| 5.40 | −1.12 | −0.33 |
| 5.50 | −1.08 | 0.16 |
| 5.60 | −0.97 | 0.62 |
| 5.70 | −0.92 | 0.88 |
| 5.80 | −0.88 | 0.96 |
| 5.90 | −0.84 | 0.81 |
| 6.00 | −0.78 | 0.42 |
| 6.10 | −0.62 | −0.08 |
| 6.20 | −0.12 | −0.38 |
| 6.30 | 0.78 | −0.33 |
| 6.40 | 1.54 | −0.23 |
| 6.50 | 1.57 | −0.35 |
| 6.60 | 0.82 | −0.64 |
| 6.70 | −0.05 | −0.85 |
| 6.80 | −0.46 | −0.85 |
| 6.90 | −0.39 | −0.70 |
| 7.00 | 0.04 | −0.36 |
| 7.10 | 0.62 | 0.02 |
| 7.20 | 0.96 | 0.19 |
| 7.30 | 1.06 | 0.33 |
| 7.40 | 1.01 | 0.68 |
| 7.50 | 0.78 | 1.07 |
| 7.60 | 0.51 | 1.22 |
| 7.70 | 0.32 | 1.06 |
| 7.80 | 0.28 | 0.76 |
| 7.90 | 0.39 | 0.47 |
| 8.00 | 0.51 | 0.20 |

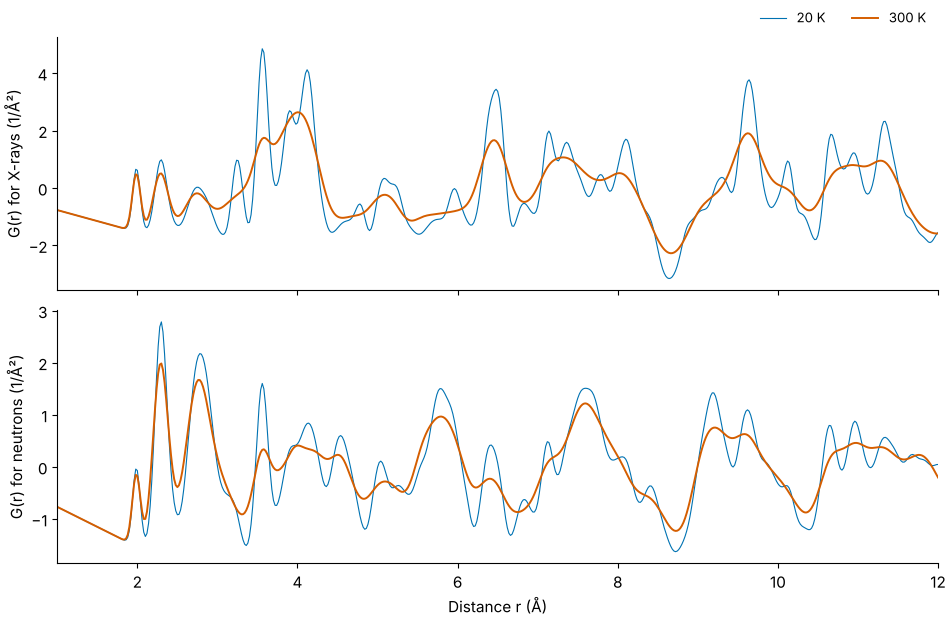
The reduced pair distribution function of S5 at 20 and 300 K, weighted for X-rays and for neutrons. The peaks' widths come from harmonic vibration alone, with no instrument's blur.

#### Kinetic energies and isotopes

An atom's kinetic energy K is half of its share of every mode's energy, and its mean force constant is its mass times its mean square angular frequency. K exceeds the classical 3kT/2 by an amount that, when hot, goes as the force constant over the mass, so among one element's sites the stiffest draws the heavy isotopes most. Modes too soft to count elsewhere are given their classical energy here. For a nominal isotope one unit heavier than the element's mean mass m, whether or not it has one, ln β = (K/kT − 3/2)/(m + 1), to first order in the mass. For the first site below at 300 K that is (45.796/25.852 − 1.5)/(19.00 + 1) = 13.57×10⁻³. Between two phases at equilibrium the difference of their 1000 ln β is the vibrational part of the fractionation, per thousand. In the heaviest elements the nucleus's size matters more.

| Element | Atoms | Nearest neighbour (Å) | K at 20 K (meV) | K at 300 K | K at 600 K | Force constant (N/m) | 1000 ln β at 300 K | At 600 K |
| --- | --- | --- | --- | --- | --- | --- | --- | --- |
| F | 1 | 2.021 | 26.507 | 45.796 | 81.228 | 112 | 13.57 | 3.55 |
| F | 1 | 2.192 | 21.912 | 43.256 | 79.851 | 70 | 8.66 | 2.22 |
| F | 1 | 2.290 | 23.534 | 43.862 | 80.165 | 79 | 9.83 | 2.52 |
| F | 1 | 2.299 | 22.530 | 43.555 | 80.006 | 74 | 9.24 | 2.37 |
| F | 1 | 2.303 | 24.000 | 44.030 | 80.252 | 82 | 10.16 | 2.61 |
| F | 1 | 2.304 | 21.478 | 43.268 | 79.858 | 70 | 8.69 | 2.23 |
| F | 1 | 2.266 | 23.452 | 44.030 | 80.260 | 82 | 10.16 | 2.61 |
| F | 1 | 1.993 | 27.962 | 46.541 | 81.637 | 125 | 15.02 | 3.95 |
| F | 1 | 2.293 | 23.277 | 43.804 | 80.136 | 78 | 9.72 | 2.49 |
| F | 1 | 2.010 | 27.018 | 46.211 | 81.462 | 120 | 14.38 | 3.78 |
| F | 1 | 2.261 | 28.931 | 46.293 | 81.450 | 119 | 14.54 | 3.77 |
| F | 1 | 2.256 | 23.358 | 43.938 | 80.210 | 81 | 9.98 | 2.57 |
| F | 1 | 2.291 | 23.953 | 44.081 | 80.282 | 83 | 10.26 | 2.64 |
| F | 1 | 1.978 | 25.820 | 45.940 | 81.341 | 116 | 13.85 | 3.66 |
| F | 1 | 1.974 | 26.940 | 46.913 | 81.889 | 134 | 15.73 | 4.19 |
| F | 1 | 2.300 | 24.140 | 44.241 | 80.368 | 86 | 10.57 | 2.72 |
| F | 1 | 2.253 | 23.864 | 44.260 | 80.383 | 86 | 10.60 | 2.73 |
| F | 1 | 2.254 | 24.701 | 44.454 | 80.481 | 89 | 10.98 | 2.83 |
| F | 1 | 2.008 | 27.493 | 46.326 | 81.516 | 121 | 14.60 | 3.83 |
| F | 1 | 2.184 | 22.686 | 43.554 | 80.006 | 74 | 9.24 | 2.37 |
| F | 1 | 2.276 | 22.712 | 43.719 | 80.095 | 77 | 9.56 | 2.46 |
| F | 1 | 2.345 | 22.565 | 43.373 | 79.906 | 71 | 8.89 | 2.27 |
| F | 1 | 2.282 | 22.171 | 43.462 | 79.958 | 73 | 9.06 | 2.32 |
| F | 1 | 2.295 | 22.955 | 43.749 | 80.109 | 78 | 9.61 | 2.47 |
| F | 1 | 2.310 | 23.030 | 43.789 | 80.131 | 78 | 9.69 | 2.49 |
| F | 1 | 2.303 | 24.083 | 44.097 | 80.288 | 83 | 10.29 | 2.64 |
| F | 1 | 2.278 | 22.900 | 43.796 | 80.135 | 78 | 9.71 | 2.49 |
| F | 1 | 2.213 | 22.799 | 43.545 | 79.998 | 74 | 9.22 | 2.36 |
| F | 1 | 2.257 | 24.866 | 44.730 | 80.632 | 94 | 11.51 | 2.98 |
| F | 1 | 2.319 | 23.118 | 43.657 | 80.056 | 76 | 9.44 | 2.42 |
| F | 1 | 2.290 | 24.696 | 44.327 | 80.407 | 87 | 10.73 | 2.76 |
| F | 1 | 1.971 | 26.936 | 46.886 | 81.869 | 133 | 15.68 | 4.17 |
| F | 1 | 1.981 | 25.757 | 45.899 | 81.317 | 116 | 13.77 | 3.64 |
| F | 1 | 2.299 | 26.821 | 45.282 | 80.911 | 102 | 12.58 | 3.24 |
| F | 1 | 2.301 | 22.999 | 43.816 | 80.146 | 79 | 9.75 | 2.50 |
| F | 1 | 2.279 | 22.387 | 43.612 | 80.039 | 76 | 9.35 | 2.40 |
| K | 1 | 2.497 | 14.381 | 40.809 | 78.585 | 64 | 1.96 | 0.50 |
| K | 1 | 2.507 | 13.590 | 40.554 | 78.454 | 56 | 1.71 | 0.43 |
| Ca | 1 | 2.256 | 22.686 | 43.675 | 80.073 | 161 | 4.61 | 1.18 |
| Ca | 1 | 2.303 | 18.612 | 42.226 | 79.319 | 113 | 3.25 | 0.83 |
| Ca | 1 | 2.261 | 21.721 | 43.408 | 79.937 | 153 | 4.36 | 1.12 |
| Ca | 1 | 2.254 | 23.154 | 43.927 | 80.207 | 170 | 4.85 | 1.25 |
| Ca | 1 | 2.192 | 22.074 | 43.681 | 80.083 | 162 | 4.62 | 1.19 |
| Ca | 1 | 2.290 | 22.662 | 43.697 | 80.084 | 162 | 4.63 | 1.19 |
| Ca | 1 | 2.282 | 22.129 | 43.449 | 79.953 | 154 | 4.40 | 1.13 |
| Ca | 1 | 2.213 | 21.579 | 43.480 | 79.977 | 155 | 4.43 | 1.14 |
| Ca | 1 | 2.290 | 19.339 | 42.465 | 79.443 | 121 | 3.47 | 0.89 |
| Ca | 1 | 2.259 | 22.824 | 43.746 | 80.110 | 164 | 4.68 | 1.20 |
| Ca | 1 | 2.184 | 22.197 | 43.744 | 80.117 | 164 | 4.68 | 1.21 |
| Ca | 1 | 2.257 | 23.115 | 43.908 | 80.197 | 170 | 4.83 | 1.24 |
| Rb | 1 | 2.614 | 9.462 | 39.668 | 78.004 | 61 | 0.40 | 0.10 |
| Rb | 1 | 2.627 | 9.629 | 39.720 | 78.031 | 65 | 0.42 | 0.11 |
| Rb | 1 | 2.640 | 9.499 | 39.689 | 78.015 | 62 | 0.41 | 0.10 |
| Rb | 1 | 2.742 | 8.542 | 39.509 | 77.924 | 50 | 0.33 | 0.08 |
| Rb | 1 | 2.700 | 8.860 | 39.588 | 77.964 | 55 | 0.36 | 0.09 |
| Rb | 1 | 2.604 | 9.559 | 39.711 | 78.027 | 64 | 0.42 | 0.11 |
| Au | 1 | 1.971 | 7.973 | 40.088 | 78.251 | 222 | 0.26 | 0.07 |
| Au | 1 | 1.993 | 7.839 | 39.977 | 78.187 | 201 | 0.23 | 0.06 |
| Au | 1 | 2.010 | 7.642 | 39.872 | 78.129 | 182 | 0.21 | 0.06 |
| Au | 1 | 1.978 | 7.652 | 40.052 | 78.231 | 215 | 0.25 | 0.07 |

### Limits

As a test, six supercells were drawn from the harmonic phonons' own distribution of displacements, with zero-point motion. This is the rms force that the harmonic constants miss in them, as a share of the whole, at the first of 100, 300 and 600 K where it passes 40%. The test's supercell is smaller than the phonons', and has harmonic constants of its own. A large share need not shift an element's mean frequency much.

| T (K) | All atoms of S5 | F | K | Ca | Rb | Au |
| --- | --- | --- | --- | --- | --- | --- |
| 300 | 36% | 36% | 40% | 36% | 34% | 33% |
| 600 | 47% | 48% | 56% | 47% | 52% | 40% |

The motion is harmonic, so the peaks are symmetric. These values have no error bar of their own. In S5 47% of the rms force at 600 K isn't harmonic, so its values at that temperature and above are rough. For K in S5 40% of the rms force isn't harmonic at 300 K, so that element's motion is rough from there. No separate long-range electric term is added to the phonons, so the splitting of longitudinal from transverse optical modes is missing at Γ and rough near it.

## Optical properties of KRb3Ca6Au2F18 in polymorph S5

It is one ordered structure, in space group Pm.

#### Set-up

The cell has 60 atoms, and these vectors in Å, which fix the axes x, y and z and all fractional coordinates: a₁ = (0.0000, -3.5466, 0.0000); a₂ = (-12.1632, 0.0000, -0.0072); a₃ = (0.5978, 0.0000, -22.5443). The ground state is that of r²SCAN+rVV10 in VASP, at 600 eV on a 5×2×1 mesh, with 520 valence electrons.

```
       N       E                     dE             d eps       ncg     rms          rms(c)
DAV:   1    -0.762629153855E+03   -0.76263E+03   -0.46855E+01  6512   0.680E+01    0.465E+01
DAV:   2    -0.775171476873E+03   -0.12542E+02   -0.49546E+02  7072   0.455E+01    0.750E+01
DAV:   3    -0.760569164481E+03    0.14602E+02   -0.13234E+02  7072   0.238E+01    0.377E+01
DAV:   4    -0.756958480526E+03    0.36107E+01   -0.79376E+00  6936   0.164E+01    0.292E+01
DAV:   5    -0.756008556514E+03    0.94992E+00   -0.31993E+00  7384   0.117E+01    0.238E+01
DAV:   6    -0.757156479493E+03   -0.11479E+01   -0.72588E+00  7176   0.262E+01    0.230E+01
DAV:   7    -0.756396613243E+03    0.75987E+00   -0.27043E+00  6768   0.743E+00    0.107E+01
DAV:   8    -0.755866567545E+03    0.53005E+00   -0.12781E+00  6928   0.679E+00    0.834E+00
DAV:   9    -0.755870129594E+03   -0.35620E-02   -0.24640E-01  6880   0.253E+00    0.606E+00
DAV:  10    -0.755808794968E+03    0.61335E-01   -0.37557E-02  7056   0.132E+00    0.601E+00
DAV:  11    -0.755701534683E+03    0.10726E+00   -0.51486E-02  7376   0.170E+00    0.424E+00
DAV:  12    -0.755594604151E+03    0.10693E+00   -0.72237E-02  7080   0.231E+00    0.267E+00
DAV:  13    -0.755559635280E+03    0.34969E-01   -0.45201E-02  7080   0.115E+00    0.214E+00
DAV:  14    -0.755531241078E+03    0.28394E-01   -0.11524E-02  6880   0.997E-01    0.144E+00
DAV:  15    -0.755504139506E+03    0.27102E-01   -0.20798E-02  6856   0.132E+00    0.756E-01
DAV:  16    -0.755499034796E+03    0.51047E-02   -0.17398E-02  7096   0.575E-01    0.639E-01
DAV:  17    -0.755496567057E+03    0.24677E-02   -0.21401E-03  7008   0.247E-01    0.588E-01
DAV:  18    -0.755495099373E+03    0.14677E-02   -0.76256E-04  6712   0.127E-01    0.537E-01
DAV:  19    -0.755492847446E+03    0.22519E-02   -0.20240E-04  4504   0.176E-01    0.499E-01
DAV:  20    -0.755483479134E+03    0.93683E-02   -0.71818E-03  6784   0.107E+00    0.300E-01
DAV:  21    -0.755482374905E+03    0.11042E-02   -0.75235E-03  6824   0.422E-01    0.257E-01
DAV:  22    -0.755482444942E+03   -0.70037E-04   -0.13849E-03  6304   0.131E-01    0.252E-01
DAV:  23    -0.755482503513E+03   -0.58571E-04   -0.50164E-05  3792   0.470E-02    0.249E-01
DAV:  24    -0.755482504350E+03   -0.83754E-06   -0.11212E-05  2960   0.218E-02
   1 F= -.75548250E+03 E0= -.75548250E+03  d E =-.867269E-35
```

Its density was then held while many empty bands were found on other meshes. ε₂ is the sum of the squared dipoles of all the vertical transitions at each energy, broadened by Gaussians of 0.1 eV, since tetrahedra need too much memory in so large a cell. This treats electrons and holes as independent, so it has no excitons, no local fields and no transitions that need a phonon. These are the optical run's main settings.

```
ENCUT = 600
NBANDS = 533
ISMEAR = 0
SIGMA = 0.1
METAGGA = R2SCAN
LUSE_VDW = True
BPARAM = 11.95
CPARAM = 0.0093
ICHARG = 11
LOPTICS = True
OMEGAMAX = 120
NEDOS = 12001
CSHIFT = 1e-06
```

#### Convergence

On the 5×1×1 mesh VASP's real part begins with the static tensor:

```
  frequency dependent      REAL DIELECTRIC FUNCTION (independent particle, no local field effects) density-density
     E(ev)        X           Y           Z
    0.000000    2.415163    2.504406    2.343000
```

On the 7×2×2 mesh VASP's real part begins with the static tensor:

```
  frequency dependent      REAL DIELECTRIC FUNCTION (independent particle, no local field effects) density-density
     E(ev)        X           Y           Z
    0.000000    2.424617    2.524412    2.349860
```

| Mesh | Distinct points | Bands | Complete to (eV) | Least direct gap (eV) | ε₁(0) along x | Along y | Along z | Mean |
| --- | --- | --- | --- | --- | --- | --- | --- | --- |
| 5×1×1 | 3 | 536 | 23.37 | 3.085 | 2.415 | 2.504 | 2.343 | 2.421 |
| 7×2×2 | 16 | 544 | 23.68 | 3.063 | 2.425 | 2.524 | 2.350 | 2.433 |

A run is complete up to its top band's lowest level, measured from the valence top. VASP rounds the number of bands up to suit its processors, so two meshes can have unlike numbers. The finer mesh is the one used from here on. As a check, the static limit was also summed directly from the dipoles at the mesh's points, as ε = 1 + (8π e²/V) Σ w r²/ΔE, where r² is the squared dipole as a mean over x, y and z, with e² = 14.400 eV Å, V = 972.54 Å³ and w each point's weight with its spins. That gives 2.433, against 2.433 from VASP. Up to 21 eV, where both runs are complete, this sum is 2.169 on the coarser mesh and 2.175 on the finer. The table shows how this sum and the oscillator strengths build up with the transitions' energy.

| Up to (eV) | ε₁(0) so far | Electrons' worth of strength |
| --- | --- | --- |
| 4 | 1.059 | 0.55 |
| 5 | 1.161 | 1.98 |
| 6 | 1.260 | 4.13 |
| 7 | 1.314 | 5.68 |
| 8 | 1.376 | 8.24 |
| 9 | 1.435 | 11.17 |
| 10 | 1.497 | 15.17 |
| 11 | 1.611 | 24.12 |
| 12 | 1.741 | 36.20 |
| 14 | 1.901 | 54.81 |
| 16 | 1.972 | 65.96 |
| 18 | 2.053 | 82.66 |
| 20 | 2.132 | 102.95 |
| 22 | 2.214 | 128.40 |
| 24 | 2.273 | 150.37 |
| 26 | 2.312 | 167.30 |
| 28 | 2.373 | 199.04 |
| 30 | 2.415 | 223.92 |
| all | 2.433 | 241.50 |

A complete set of bands would give about the cell's 520 electrons, so 279 are missing, all in transitions above 23.68 eV. One electron's strength at the energy ΔE adds (4π e² ħ²/mV)/ΔE² = 1.42 eV²/ΔE² to the static permittivity. So the permittivity here is too low, by at most 279 × 1.42/23.68² = 0.70, and by less as far as those transitions lie higher.

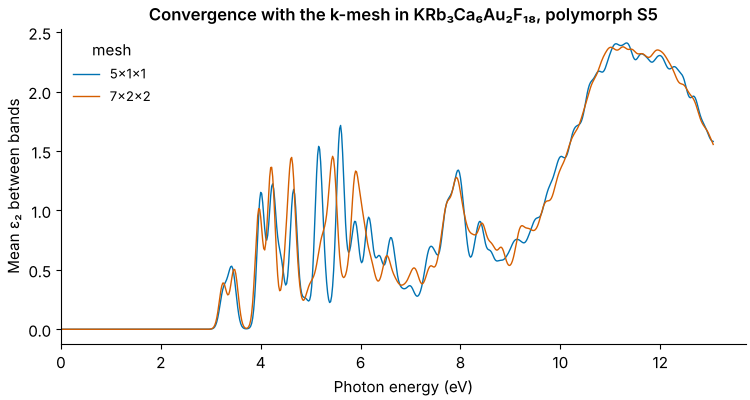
The mean ε₂ of transitions between bands on each k-mesh, as calculated, with no shift and no further smoothing.

#### The gap

The band edges were sought on the finer mesh and in a further run at the held density, at Γ and at the band edges' own points. These are VASP's levels in eV round the gap, where the edges and the least direct gap lie.

```
 k-point     2 :       0.4286    0.5000    0.0000
  band No.  band energies     occupation
    259       1.7025      2.00000
    260       1.9203      2.00000
    261       5.2009      0.00000
    262       5.4285      0.00000
 k-point     3 :       0.0000    0.0000    0.0000
  band No.  band energies     occupation
    259       1.1591      2.00000
    260       1.4545      2.00000
    261       4.5791      0.00000
    262       4.7326      0.00000
 k-point     1 :       0.2857    0.0000    0.0000
  band No.  band energies     occupation
    259       1.3816      2.00000
    260       1.7785      2.00000
    261       4.8419      0.00000
    262       4.9993      0.00000
```

So r²SCAN+rVV10 has the valence top at (0.429, 0.5, 0) and the conduction bottom at Γ, and its gap is 4.5791 − 1.9203 = 2.659 eV. The least direct gap is 3.063 eV, at (0.286, 0, 0).

A semilocal functional tends to make gaps too narrow, so the levels were calculated again in the hybrid HSE06. A gap needs fewer k-points than a spectrum does. It was run at 500 eV on a 4×2×1 mesh, with the band edges' own points added at no weight where the mesh lacks them. r²SCAN was run first with the same settings and no rVV10, to give the starting orbitals and a gap to compare with.

```
 k-point     7 :       0.4286    0.5000    0.0000
  band No.  band energies     occupation
    259       1.7890      2.00000
    260       1.8728      2.00000
    261       5.3425      0.00000
    262       5.4107      0.00000
 k-point     1 :       0.0000    0.0000    0.0000
  band No.  band energies     occupation
    259       1.2508      2.00000
    260       1.4145      2.00000
    261       4.6818      0.00000
    262       4.7325      0.00000
 k-point     2 :       0.2500    0.0000    0.0000
  band No.  band energies     occupation
    259       1.4136      2.00000
    260       1.6742      2.00000
    261       4.9068      0.00000
    262       4.9230      0.00000
```

Its gap is 4.6818 − 1.8728 = 2.809 eV, and its least direct gap among these few points 3.233 eV. The hybrid then took these settings and cycles.

```
ENCUT = 500
NBANDS = 272
GGA = PE
LHFCALC = True
HFSCREEN = 0.20787
PRECFOCK = Fast
```

```
       N       E                     dE             d eps       ncg     rms          rms(c)
DAV:   1    -0.435632606429E+03   -0.43563E+03   -0.67181E+00  5424   0.135E+01    0.138E+01
DAV:   2    -0.435738854735E+03   -0.10625E+00   -0.67070E-01  7136   0.380E+00    0.122E+01
DAV:   3    -0.435738293342E+03    0.56139E-03   -0.65926E-02  6464   0.966E-01    0.981E+00
DAV:   4    -0.435734025367E+03    0.42680E-02   -0.24393E-02  5296   0.470E-01    0.749E+00
DAV:   5    -0.435732563063E+03    0.14623E-02   -0.92173E-03  3056   0.319E-01    0.581E+00
DAV:   6    -0.435731948922E+03    0.61414E-03   -0.56431E-03  3120   0.322E-01    0.445E+00
DAV:   7    -0.435731676393E+03    0.27253E-03   -0.31903E-03  2912   0.307E-01
   1 F= -.43573168E+03 E0= -.43573168E+03  d E =-.126124E-71
```

These are its levels at every point that was run.

```
 k-point     1 :       0.0000    0.0000    0.0000
  band No.  band energies     occupation
    259       0.6217      2.00000
    260       0.8435      2.00000
    261       5.1712      0.00000
    262       5.2250      0.00000
 k-point     2 :       0.2500    0.0000    0.0000
  band No.  band energies     occupation
    259       0.8367      2.00000
    260       1.1295      2.00000
    261       5.3941      0.00000
    262       5.4112      0.00000
 k-point     3 :       0.5000    0.0000    0.0000
  band No.  band energies     occupation
    259       1.2133      2.00000
    260       1.3614      2.00000
    261       5.8153      0.00000
    262       6.1682      0.00000
 k-point     4 :       0.0000    0.5000    0.0000
  band No.  band energies     occupation
    259       0.6230      2.00000
    260       0.8444      2.00000
    261       5.1809      0.00000
    262       5.2296      0.00000
 k-point     5 :       0.2500    0.5000    0.0000
  band No.  band energies     occupation
    259       0.8380      2.00000
    260       1.1316      2.00000
    261       5.4018      0.00000
    262       5.4174      0.00000
 k-point     6 :       0.5000    0.5000    0.0000
  band No.  band energies     occupation
    259       1.2131      2.00000
    260       1.3622      2.00000
    261       5.8147      0.00000
    262       6.1795      0.00000
 k-point     7 :       0.4286    0.5000    0.0000
  band No.  band energies     occupation
    259       1.2844      2.00000
    260       1.3478      2.00000
    261       5.7060      0.00000
    262       5.8453      0.00000
```

The valence top lies at (0.5, 0.5, 0) and the conduction bottom at Γ, so the gap is 5.1712 − 1.3622 = 3.809 eV. Among these points the least direct gap is 4.265 eV, at (0.25, 0, 0). At the same settings the hybrid thus changes the gap by +1.000 eV. Those settings, with no rVV10, a lower cutoff and fewer points, take the gap from r²SCAN+rVV10's 2.659 to 2.809 eV, which no error bar here covers. Against the gap of the spectrum's own bands, HSE06's lies 3.8090 − 2.6588 = 1.1502 eV higher. Moving all their empty levels up by that puts their least direct gap at 3.063 + 1.150 = 4.21 eV.

For an error bar both were run again on a 3×1×1 mesh. First r²SCAN, then HSE06:

```
 k-point     3 :       0.4286    0.5000    0.0000
  band No.  band energies     occupation
    259       1.7721      2.00000
    260       1.8675      2.00000
    261       5.3326      0.00000
    262       5.4098      0.00000
 k-point     1 :       0.0000    0.0000    0.0000
  band No.  band energies     occupation
    259       1.2350      2.00000
    260       1.4121      2.00000
    261       4.6688      0.00000
    262       4.7233      0.00000
```

```
 k-point     3 :       0.4286    0.5000    0.0000
  band No.  band energies     occupation
    259       1.2885      2.00000
    260       1.3528      2.00000
    261       5.6954      0.00000
    262       5.8317      0.00000
 k-point     1 :       0.0000    0.0000    0.0000
  band No.  band energies     occupation
    259       0.6099      2.00000
    260       0.8327      2.00000
    261       5.1654      0.00000
    262       5.2192      0.00000
```

Here the gaps are 4.6688 − 1.8675 = 2.801 eV and 5.1654 − 1.3528 = 3.813 eV, so the hybrid's change is +1.011 eV. HSE06's gaps on the two meshes differ by |3.8090 − 3.8126| = 0.0036 eV.

Heavy atoms' orbitals make up part of the band edges, so r²SCAN was also run with spinors and spin–orbit coupling, self-consistently on a 4×1×1 mesh with the band edges' own points added. These are the edges without the coupling, and then with it, where each level holds one electron.

```
 k-point     4 :       0.4286    0.5000    0.0000
  band No.  band energies     occupation
    259       1.4723      2.00000
    260       1.5685      2.00000
    261       5.0248      0.00000
    262       5.1063      0.00000
 k-point     1 :       0.0000    0.0000    0.0000
  band No.  band energies     occupation
    259       0.9339      2.00000
    260       1.1101      2.00000
    261       4.3693      0.00000
    262       4.4231      0.00000
```

```
 k-point     4 :       0.4286    0.5000    0.0000
  band No.  band energies     occupation
    517       1.6090      1.00000
    518       1.6128      1.00000
    519       1.7070      1.00000
    520       1.7511      1.00000
    521       5.0103      0.00000
    522       5.0146      0.00000
    523       5.0769      0.00000
    524       5.1135      0.00000
 k-point     1 :       0.0000    0.0000    0.0000
  band No.  band energies     occupation
    517       1.1184      1.00000
    518       1.1184      1.00000
    519       1.3121      1.00000
    520       1.3121      1.00000
    521       4.3852      0.00000
    522       4.3852      0.00000
    523       4.4385      0.00000
    524       4.4385      0.00000
```

The gap goes from 4.3693 − 1.5685 = 2.801 eV to 4.3852 − 1.7511 = 2.634 eV, a change of -0.167 eV. Added to HSE06's gap, that gives 3.64 eV. The spectrum below leaves the coupling out.

#### Which transitions are allowed

A transition's oscillator strength along an axis is f = ΔE |r|² / (ħ²/2m), with r the dipole between its two states, read from VASP's file WAVEDER. It is added up over degenerate levels, for one spin. ħ²/2m is 3.810 eV Å². Here and below, physical constants are CODATA's. V1 is the highest filled band and C1 the lowest empty one. Here a transition counts as allowed if f reaches 0.05 along some axis, as forbidden if it stays under 0.001, and as weak in between. These are the lowest at the points of the further run, among those from at most the 11 highest filled bands to at most the 7 lowest empty ones, with r²SCAN+rVV10's own energies.

At (0.286, 0, 0):

| ΔE (eV) | From | To | r² along x, y, z (Å²) | f along x | f along y | f along z | Kind |
| --- | --- | --- | --- | --- | --- | --- | --- |
| 3.063 | V1 (Au d 76% and F p 13%) | C1 (Au d 45%, F p 31% and Au s 11%) | 0.0002, 0.0000, 0.0000 | 0.0001 | 0.0000 | 0.0000 | forbidden |
| 3.221 | V1 (Au d 76% and F p 13%) | C2 (Au d 44%, F p 29% and Au s 13%) | 0.1886, 0.0111, 0.0737 | 0.1595 | 0.0093 | 0.0623 | allowed |
| 3.460 | V2 (Au d 72% and F p 17%) | C1 (Au d 45%, F p 31% and Au s 11%) | 0.1174, 0.0026, 0.0528 | 0.1067 | 0.0023 | 0.0479 | allowed |
| 3.618 | V2 (Au d 72% and F p 17%) | C2 (Au d 44%, F p 29% and Au s 13%) | 0.0003, 0.0000, 0.0000 | 0.0002 | 0.0000 | 0.0000 | forbidden |
| 3.776 | V1 (Au d 76% and F p 13%) | C3 (Au d 31%, F p 28% and Au s 20%) | 0.0000, 0.0001, 0.0001 | 0.0000 | 0.0001 | 0.0001 | forbidden |
| 3.952 | V3 (Au d 76% and F p 23%) | C1 (Au d 45%, F p 31% and Au s 11%) | 0.0000, 0.0000, 0.0000 | 0.0000 | 0.0000 | 0.0000 | forbidden |
| 4.004 | V4 (Au d 80% and F p 19%) | C1 (Au d 45%, F p 31% and Au s 11%) | 0.0000, 0.0000, 0.0000 | 0.0000 | 0.0000 | 0.0000 | forbidden |
| 4.110 | V3 (Au d 76% and F p 23%) | C2 (Au d 44%, F p 29% and Au s 13%) | 0.0060, 0.0114, 0.0026 | 0.0065 | 0.0123 | 0.0029 | weak |
| 4.112 | V5 (Au d 81% and F p 15%) | C1 (Au d 45%, F p 31% and Au s 11%) | 0.0000, 0.0000, 0.0000 | 0.0000 | 0.0000 | 0.0000 | forbidden |
| 4.161 | V4 (Au d 80% and F p 19%) | C2 (Au d 44%, F p 29% and Au s 13%) | 0.0022, 0.0066, 0.0001 | 0.0024 | 0.0073 | 0.0001 | weak |
| 4.173 | V2 (Au d 72% and F p 17%) | C3 (Au d 31%, F p 28% and Au s 20%) | 0.0494, 0.1785, 0.0243 | 0.0541 | 0.1955 | 0.0267 | allowed |
| 4.269 | V5 (Au d 81% and F p 15%) | C2 (Au d 44%, F p 29% and Au s 13%) | 0.0024, 0.0890, 0.0044 | 0.0026 | 0.0997 | 0.0049 | allowed |

At (0.429, 0.5, 0):

| ΔE (eV) | From | To | r² along x, y, z (Å²) | f along x | f along y | f along z | Kind |
| --- | --- | --- | --- | --- | --- | --- | --- |
| 3.281 | V1 (Au d 78% and F p 12%) | C1 (Au d 30%, F p 29%, Au p 20% and Au s 12%) | 0.0000, 0.0000, 0.0001 | 0.0000 | 0.0000 | 0.0001 | forbidden |
| 3.498 | V2 (Au d 73% and F p 16%) | C1 (Au d 30%, F p 29%, Au p 20% and Au s 12%) | 0.0644, 0.0232, 0.0264 | 0.0591 | 0.0213 | 0.0242 | allowed |
| 3.508 | V1 (Au d 78% and F p 12%) | C2 (Au d 33%, F p 28%, Au s 17% and Au p 14%) | 0.1720, 0.0040, 0.0676 | 0.1584 | 0.0037 | 0.0623 | allowed |
| 3.726 | V2 (Au d 73% and F p 16%) | C2 (Au d 33%, F p 28%, Au s 17% and Au p 14%) | 0.0001, 0.0001, 0.0000 | 0.0001 | 0.0001 | 0.0000 | forbidden |
| 3.734 | V3 (Au d 79%) | C1 (Au d 30%, F p 29%, Au p 20% and Au s 12%) | 0.0000, 0.0000, 0.0000 | 0.0000 | 0.0000 | 0.0000 | forbidden |
| 3.961 | V3 (Au d 79%) | C2 (Au d 33%, F p 28%, Au s 17% and Au p 14%) | 0.0005, 1.3523, 0.0004 | 0.0005 | 1.4059 | 0.0004 | allowed |
| 4.211 | V4 (Au d 82% and Au s 10%) | C1 (Au d 30%, F p 29%, Au p 20% and Au s 12%) | 0.0029, 1.6385, 0.0012 | 0.0032 | 1.8110 | 0.0013 | allowed |
| 4.270 | V1 (Au d 78% and F p 12%) | C3 (Au s 27%, F p 24%, Au d 19% and Au p 16%) | 0.0000, 0.0003, 0.0001 | 0.0000 | 0.0003 | 0.0001 | forbidden |
| 4.350 | V5 (Au d 76% and F p 24%) | C1 (Au d 30%, F p 29%, Au p 20% and Au s 12%) | 0.0000, 0.0001, 0.0000 | 0.0000 | 0.0001 | 0.0000 | forbidden |
| 4.388 | V6 (Au d 78% and F p 21%) | C1 (Au d 30%, F p 29%, Au p 20% and Au s 12%) | 0.0000, 0.0000, 0.0000 | 0.0000 | 0.0000 | 0.0000 | forbidden |
| 4.439 | V4 (Au d 82% and Au s 10%) | C2 (Au d 33%, F p 28%, Au s 17% and Au p 14%) | 0.0000, 0.0000, 0.0000 | 0.0000 | 0.0000 | 0.0000 | forbidden |
| 4.488 | V2 (Au d 73% and F p 16%) | C3 (Au s 27%, F p 24%, Au d 19% and Au p 16%) | 0.0520, 0.4706, 0.0229 | 0.0613 | 0.5543 | 0.0270 | allowed |

At Γ:

| ΔE (eV) | From | To | r² along x, y, z (Å²) | f along x | f along y | f along z | Kind |
| --- | --- | --- | --- | --- | --- | --- | --- |
| 3.125 | V1 (Au d 75% and F p 14%) | C1 (Au d 48% and F p 29%) | 0.0023, 0.0000, 0.0010 | 0.0019 | 0.0000 | 0.0008 | weak |
| 3.278 | V1 (Au d 75% and F p 14%) | C2 (Au d 47%, F p 29% and Au s 11%) | 0.1465, 0.0000, 0.0629 | 0.1260 | 0.0000 | 0.0541 | allowed |
| 3.420 | V2 (Au d 75% and F p 16%) | C1 (Au d 48% and F p 29%) | 0.1218, 0.0000, 0.0630 | 0.1094 | 0.0000 | 0.0565 | allowed |
| 3.573 | V2 (Au d 75% and F p 16%) | C2 (Au d 47%, F p 29% and Au s 11%) | 0.0038, 0.0000, 0.0031 | 0.0035 | 0.0000 | 0.0029 | weak |
| 3.620 | V3 (Au d 77% and F p 23%) | C1 (Au d 48% and F p 29%) | 0.0000, 0.0001, 0.0000 | 0.0000 | 0.0001 | 0.0000 | forbidden |
| 3.693 | V1 (Au d 75% and F p 14%) | C3 (Au d 38%, F p 30% and Au s 13%) | 0.0001, 0.0000, 0.0001 | 0.0001 | 0.0000 | 0.0001 | forbidden |
| 3.736 | V4 (Au d 76% and F p 23%) | C1 (Au d 48% and F p 29%) | 0.0002, 0.0000, 0.0000 | 0.0002 | 0.0000 | 0.0000 | forbidden |
| 3.773 | V3 (Au d 77% and F p 23%) | C2 (Au d 47%, F p 29% and Au s 11%) | 0.0000, 0.0055, 0.0000 | 0.0000 | 0.0054 | 0.0000 | weak |
| 3.824 | V5 (Au d 96%) | C1 (Au d 48% and F p 29%) | 0.0000, 0.0013, 0.0000 | 0.0000 | 0.0013 | 0.0000 | weak |
| 3.889 | V4 (Au d 76% and F p 23%) | C2 (Au d 47%, F p 29% and Au s 11%) | 0.0027, 0.0000, 0.0007 | 0.0027 | 0.0000 | 0.0007 | weak |
| 3.912 | V6 (Au d 81% and F p 18%) | C1 (Au d 48% and F p 29%) | 0.0000, 0.0000, 0.0000 | 0.0000 | 0.0000 | 0.0000 | forbidden |
| 3.971 | V7 (Au d 78% and F p 22%) | C1 (Au d 48% and F p 29%) | 0.0000, 0.0009, 0.0000 | 0.0000 | 0.0009 | 0.0000 | forbidden |

The lowest transition, at (0.286, 0, 0), goes from Au d 76% and F p 13% to Au d 45%, F p 31% and Au s 11%. It is forbidden. The lowest allowed one at the points listed lies 0.158 eV higher, at (0.286, 0, 0).

#### The spectrum

These are rows of VASP's imaginary part, every 0.1 eV and then every 0.5, on the 7×2×2 mesh, from just under the gap, before any shift.

```
  frequency dependent IMAGINARY DIELECTRIC FUNCTION (independent particle, no local field effects) density-density
     E(ev)      X         Y         Z
    2.800000    0.000000    0.000000    0.000000
    2.900000    0.000066    0.000005    0.000019
    3.000000    0.004447    0.000252    0.001574
    3.100000    0.124580    0.006573    0.047254
    3.200000    0.686832    0.032380    0.262401
    3.300000    0.694981    0.025621    0.269947
    3.400000    0.734796    0.026902    0.312238
    3.500000    0.962971    0.057270    0.403085
    3.600000    0.256396    0.019806    0.105516
    3.700000    0.014147    0.008551    0.006171
    3.800000    0.015171    0.234971    0.005852
    3.900000    0.120044    1.907906    0.053099
    4.000000    0.289139    2.346312    0.129881
    4.100000    0.258224    1.778878    0.111070
    4.200000    0.152295    3.877816    0.080314
    4.300000    0.056299    2.167965    0.065217
    4.400000    0.079239    0.765732    0.079354
    4.500000    0.151710    2.128632    0.143934
    4.600000    0.125235    4.100730    0.140998
    4.700000    0.212743    2.333343    0.171627
    4.800000    0.193363    0.522710    0.229391
    4.900000    0.246656    0.273763    0.318199
    5.000000    0.568937    0.239737    0.359453
    5.100000    0.942038    0.128726    0.414798
    5.200000    1.460294    0.138120    0.633460
    5.300000    1.818281    0.244982    0.669647
    5.400000    2.416928    0.870822    0.830320
    5.500000    1.835362    1.142420    0.646905
    5.600000    0.568467    0.718164    0.275697
    5.700000    0.396770    0.619180    0.350835
    5.800000    0.991387    0.903698    0.592552
    5.900000    1.892915    1.204231    0.923543
    6.000000    1.670460    0.685028    0.938260
    6.100000    1.246627    0.431133    0.781974
    6.200000    0.881120    0.438118    0.532378
    6.300000    0.556767    0.405865    0.390965
    6.400000    0.566420    0.310169    0.434517
    6.500000    1.042914    0.250002    0.530254
    6.600000    0.847786    0.386386    0.400596
    6.700000    0.410690    0.557684    0.311327
    6.800000    0.383799    0.414737    0.322324
    6.900000    0.308755    0.543877    0.318043
    7.000000    0.350569    0.683964    0.375907
    7.100000    0.382572    0.743307    0.399552
    7.200000    0.329196    0.449886    0.406343
    7.300000    0.386221    0.312688    0.604504
    7.400000    0.487328    0.263564    0.860757
    7.500000    0.488393    0.195109    0.921814
    7.600000    0.628190    0.162210    1.438103
    7.700000    0.892054    0.189200    1.958294
    7.800000    1.029457    0.193798    2.093145
    7.900000    1.211238    0.252195    2.331851
    8.000000    1.104417    0.295446    2.099173
    8.100000    0.867262    0.243018    1.679991
    8.200000    0.655721    0.278535    1.484169
    8.300000    0.631082    0.334149    1.417102
    8.400000    0.794929    0.350185    1.489840
    8.500000    0.708165    0.421364    1.339139
    8.600000    0.611695    0.472975    1.140625
    8.700000    0.584307    0.403447    1.018268
    8.800000    0.586873    0.426585    1.038738
    8.900000    0.529807    0.450456    0.846451
    9.000000    0.569131    0.455443    0.598250
    9.100000    0.741757    0.499366    0.795099
    9.200000    0.855030    0.523074    1.212635
    9.300000    0.815595    0.548085    1.201637
    9.400000    0.784736    0.642979    1.107996
    9.500000    0.792071    0.721268    1.005256
    9.600000    0.857820    0.793591    1.190406
    9.700000    0.939956    0.945375    1.309388
    9.800000    1.044525    1.100500    1.127699
    9.900000    1.218089    1.284800    1.134412
   10.000000    1.353703    1.483641    1.196899
   10.100000    1.435306    1.679345    1.220680
   10.200000    1.495642    1.907820    1.320002
   10.300000    1.583433    1.925617    1.461961
   10.400000    1.707583    1.854922    1.692149
   10.500000    1.796150    1.864263    2.010012
   10.600000    1.958916    1.932098    2.197563
   10.700000    2.004090    2.046302    2.315513
   10.800000    2.067850    2.154521    2.461505
   10.900000    2.216336    2.319804    2.428067
   11.000000    2.328642    2.511639    2.278728
   11.100000    2.335828    2.477657    2.253642
   11.200000    2.291134    2.486268    2.327362
   11.300000    2.214016    2.648259    2.232594
   11.400000    2.211968    2.691137    2.161378
   11.500000    2.255140    2.655600    2.087904
   11.600000    2.262858    2.696214    2.002199
   11.700000    2.220097    2.643090    2.043490
   11.800000    2.156860    2.604905    2.117624
   11.900000    2.195691    2.608477    2.223596
   12.000000    2.281706    2.521835    2.222448
   12.100000    2.345163    2.376845    2.177064
   12.200000    2.297462    2.292631    2.099627
   12.300000    2.187161    2.254265    1.970198
   12.400000    2.153357    2.170921    1.883681
   12.500000    2.144294    2.100885    1.883876
   12.600000    2.097536    2.056140    1.760467
   12.700000    2.032937    2.001696    1.673666
   12.800000    1.886591    1.850535    1.582867
   12.900000    1.839388    1.770644    1.485907
   13.000000    1.721377    1.709112    1.421844
   13.500000    1.135887    1.225989    1.185089
   14.000000    0.960012    0.926755    0.905365
   14.500000    0.972657    0.803378    0.801876
   15.000000    0.816413    0.828302    0.773793
   15.500000    0.763763    0.795570    0.741259
   16.000000    0.765953    0.951968    0.741256
   16.500000    0.910555    1.049471    0.795984
   17.000000    1.102964    1.132766    0.969690
   17.500000    1.136044    1.489474    1.121698
   18.000000    1.230624    1.124603    1.143959
   18.500000    1.159542    1.112459    1.093725
   19.000000    1.213384    1.113680    1.111086
   19.500000    1.257545    1.186448    1.233874
   20.000000    1.477897    1.461398    1.416304
   20.500000    1.541952    1.279751    1.426655
   21.000000    1.343351    1.188108    1.378700
   21.500000    1.429608    1.248099    1.405993
   22.000000    1.115640    1.324631    1.121744
   22.500000    1.073454    0.964899    1.078060
   23.000000    1.164969    0.974021    1.219901
   23.500000    1.044407    1.112734    1.106253
```

Every transition under 30 eV was moved up by the 1.150 eV that brings the gap to HSE06's, with its dipole kept, and ε₁ was found again. That takes the mean static permittivity from 2.43 to 2.29, with principal values from 2.22 to 2.36.

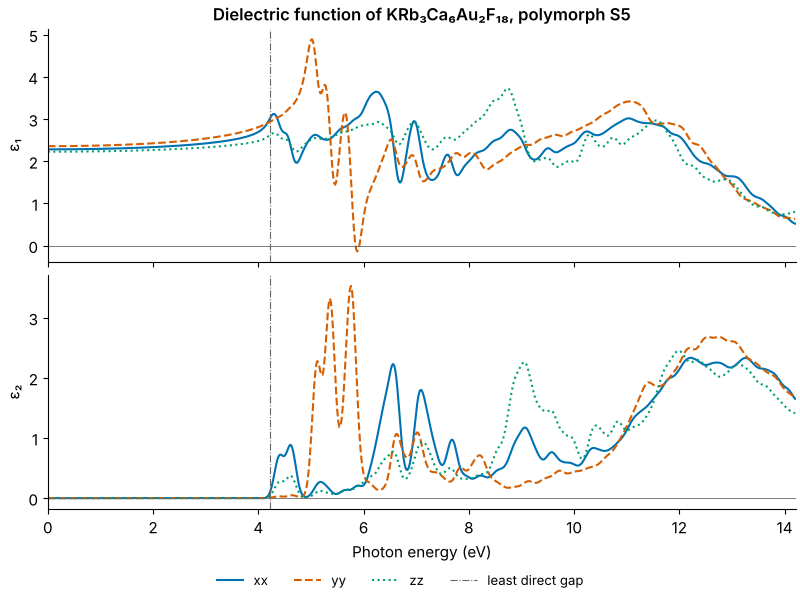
The real (top) and imaginary (bottom) diagonal parts of the dielectric tensor from independent transitions in r²SCAN+rVV10, moved up by 1.15 eV to HSE06's gap, smoothed by 0.05 eV.

The table gives the tensor that results, in the axes above, each value as a mean over 0.02 eV. The complex index is n + ik = √ε, the absorption coefficient is α = 4πk/λ, and the reflectance face on is |(√ε − 1)/(√ε + 1)|². In the table n, k and α are those of the mean of the tensor's diagonal, and R is the mean over its three principal polarisations.

| Energy (eV) | ε₁ xx | ε₁ yy | ε₁ zz | ε₁ xz | ε₂ xx | ε₂ yy | ε₂ zz | ε₂ xz | n | k | α (1/µm) | R (%) |
| --- | --- | --- | --- | --- | --- | --- | --- | --- | --- | --- | --- | --- |
| 0.0 | 2.28 | 2.36 | 2.22 | 0.00 | 0.00 | 0.00 | 0.00 | 0.00 | 1.512 | 0.000 | 0.00 | 4.2 |
| 0.5 | 2.28 | 2.36 | 2.23 | 0.00 | 0.00 | 0.00 | 0.00 | 0.00 | 1.513 | 0.000 | 0.00 | 4.2 |
| 1.0 | 2.29 | 2.37 | 2.23 | 0.00 | 0.00 | 0.00 | 0.00 | 0.00 | 1.516 | 0.000 | 0.00 | 4.2 |
| 1.5 | 2.31 | 2.39 | 2.25 | 0.00 | 0.00 | 0.00 | 0.00 | 0.00 | 1.522 | 0.000 | 0.00 | 4.3 |
| 2.0 | 2.33 | 2.42 | 2.26 | 0.00 | 0.00 | 0.00 | 0.00 | 0.00 | 1.530 | 0.000 | 0.00 | 4.4 |
| 2.5 | 2.37 | 2.47 | 2.29 | 0.00 | 0.00 | 0.00 | 0.00 | 0.00 | 1.542 | 0.000 | 0.00 | 4.5 |
| 3.0 | 2.42 | 2.54 | 2.33 | 0.00 | 0.00 | 0.00 | 0.00 | 0.00 | 1.558 | 0.000 | 0.00 | 4.8 |
| 3.3 | 2.47 | 2.59 | 2.36 | 0.00 | 0.00 | 0.00 | 0.00 | 0.00 | 1.572 | 0.000 | 0.00 | 4.9 |
| 3.4 | 2.48 | 2.61 | 2.37 | 0.00 | 0.00 | 0.00 | 0.00 | 0.00 | 1.577 | 0.000 | 0.00 | 5.0 |
| 3.5 | 2.50 | 2.64 | 2.38 | 0.00 | 0.00 | 0.00 | 0.00 | 0.00 | 1.583 | 0.000 | 0.00 | 5.1 |
| 3.6 | 2.53 | 2.66 | 2.39 | 0.00 | 0.00 | 0.00 | 0.00 | 0.00 | 1.590 | 0.000 | 0.00 | 5.2 |
| 3.7 | 2.56 | 2.69 | 2.41 | -0.01 | 0.00 | 0.00 | 0.00 | 0.00 | 1.598 | 0.000 | 0.00 | 5.3 |
| 3.8 | 2.59 | 2.73 | 2.43 | -0.01 | 0.00 | 0.00 | 0.00 | 0.00 | 1.607 | 0.000 | 0.00 | 5.4 |
| 3.9 | 2.63 | 2.76 | 2.45 | -0.02 | 0.00 | 0.00 | 0.00 | 0.00 | 1.617 | 0.000 | 0.00 | 5.6 |
| 4.0 | 2.69 | 2.81 | 2.48 | -0.03 | 0.00 | 0.00 | 0.00 | 0.00 | 1.630 | 0.000 | 0.00 | 5.7 |
| 4.1 | 2.78 | 2.86 | 2.52 | -0.05 | 0.00 | 0.00 | 0.00 | 0.00 | 1.648 | 0.000 | 0.00 | 6.0 |
| 4.2 | 2.95 | 2.92 | 2.59 | -0.12 | 0.00 | 0.00 | 0.00 | 0.00 | 1.680 | 0.000 | 0.00 | 6.4 |
| 4.3 | 3.21 | 2.99 | 2.70 | -0.21 | 0.36 | 0.02 | 0.14 | -0.22 | 1.723 | 0.050 | 2.16 | 7.1 |
| 4.4 | 2.84 | 3.05 | 2.57 | 0.16 | 0.82 | 0.03 | 0.31 | -0.49 | 1.684 | 0.115 | 5.15 | 7.0 |
| 4.5 | 2.67 | 3.14 | 2.53 | 0.53 | 0.61 | 0.02 | 0.25 | -0.05 | 1.669 | 0.087 | 3.98 | 6.5 |
| 4.6 | 2.51 | 3.27 | 2.45 | 0.16 | 1.00 | 0.05 | 0.42 | 0.31 | 1.662 | 0.147 | 6.86 | 6.8 |
| 4.7 | 1.86 | 3.39 | 2.19 | -0.04 | 0.60 | 0.04 | 0.25 | 0.07 | 1.577 | 0.094 | 4.47 | 5.3 |
| 4.8 | 2.09 | 3.64 | 2.29 | 0.04 | 0.07 | 0.01 | 0.03 | 0.00 | 1.636 | 0.011 | 0.51 | 5.8 |
| 4.9 | 2.38 | 4.15 | 2.42 | 0.08 | 0.01 | 0.04 | 0.00 | 0.00 | 1.727 | 0.005 | 0.24 | 7.0 |
| 5.0 | 2.57 | 5.09 | 2.52 | 0.13 | 0.06 | 0.79 | 0.02 | 0.04 | 1.844 | 0.079 | 4.00 | 8.6 |
| 5.1 | 2.65 | 4.31 | 2.56 | 0.11 | 0.23 | 2.62 | 0.10 | 0.15 | 1.802 | 0.273 | 14.12 | 9.3 |
| 5.2 | 2.53 | 3.35 | 2.52 | -0.02 | 0.28 | 1.74 | 0.13 | 0.16 | 1.687 | 0.212 | 11.16 | 7.4 |
| 5.3 | 2.50 | 4.15 | 2.53 | -0.05 | 0.20 | 2.90 | 0.09 | 0.09 | 1.775 | 0.300 | 16.10 | 9.2 |
| 5.4 | 2.55 | 1.59 | 2.57 | -0.05 | 0.09 | 3.48 | 0.07 | 0.04 | 1.546 | 0.393 | 21.52 | 9.9 |
| 5.5 | 2.70 | 1.46 | 2.64 | -0.01 | 0.05 | 1.11 | 0.07 | 0.01 | 1.510 | 0.136 | 7.58 | 5.5 |
| 5.6 | 2.80 | 3.13 | 2.70 | 0.01 | 0.13 | 1.27 | 0.12 | 0.06 | 1.703 | 0.148 | 8.40 | 7.3 |
| 5.7 | 2.84 | 3.18 | 2.70 | -0.05 | 0.13 | 3.19 | 0.15 | 0.05 | 1.737 | 0.333 | 19.22 | 9.8 |
| 5.8 | 2.98 | 0.38 | 2.76 | -0.04 | 0.16 | 3.68 | 0.14 | 0.02 | 1.496 | 0.443 | 26.07 | 12.6 |
| 5.9 | 3.03 | -0.30 | 2.81 | -0.06 | 0.23 | 1.18 | 0.21 | 0.04 | 1.372 | 0.196 | 11.71 | 12.7 |
| 6.0 | 3.21 | 0.73 | 2.86 | -0.12 | 0.17 | 0.30 | 0.26 | -0.03 | 1.509 | 0.081 | 4.95 | 5.4 |
| 6.1 | 3.52 | 1.26 | 2.86 | -0.07 | 0.40 | 0.28 | 0.36 | -0.18 | 1.600 | 0.108 | 6.69 | 5.7 |
| 6.2 | 3.64 | 1.52 | 2.88 | 0.14 | 0.76 | 0.18 | 0.37 | -0.21 | 1.643 | 0.133 | 8.35 | 6.1 |
| 6.3 | 3.65 | 1.84 | 2.95 | 0.27 | 1.22 | 0.12 | 0.52 | 0.02 | 1.689 | 0.184 | 11.72 | 7.0 |
| 6.4 | 3.40 | 2.17 | 2.83 | 0.12 | 1.62 | 0.17 | 0.66 | 0.15 | 1.690 | 0.243 | 15.74 | 7.4 |
| 6.5 | 3.09 | 2.58 | 2.77 | 0.04 | 2.08 | 0.46 | 0.72 | 0.16 | 1.707 | 0.319 | 21.02 | 8.4 |
| 6.6 | 1.99 | 2.34 | 2.49 | -0.10 | 2.34 | 1.18 | 0.81 | 0.06 | 1.576 | 0.458 | 30.67 | 8.5 |
| 6.7 | 1.30 | 1.79 | 2.35 | 0.05 | 1.13 | 0.90 | 0.43 | -0.08 | 1.379 | 0.297 | 20.19 | 4.8 |
| 6.8 | 2.06 | 1.93 | 2.68 | 0.15 | 0.38 | 0.66 | 0.28 | 0.01 | 1.499 | 0.147 | 10.11 | 4.4 |
| 6.9 | 2.83 | 2.18 | 2.90 | 0.25 | 0.58 | 0.70 | 0.44 | 0.08 | 1.633 | 0.176 | 12.33 | 6.2 |
| 7.0 | 3.04 | 2.02 | 2.95 | 0.22 | 1.51 | 1.19 | 0.77 | 0.51 | 1.670 | 0.346 | 24.56 | 8.1 |
| 7.1 | 2.13 | 1.47 | 2.65 | -0.48 | 1.90 | 0.91 | 0.96 | 0.43 | 1.502 | 0.417 | 30.04 | 7.4 |
| 7.2 | 1.64 | 1.56 | 2.39 | -0.31 | 1.48 | 0.52 | 0.90 | -0.18 | 1.408 | 0.344 | 25.07 | 5.1 |
| 7.3 | 1.53 | 1.76 | 2.25 | -0.08 | 1.05 | 0.42 | 0.65 | -0.07 | 1.383 | 0.255 | 18.83 | 4.0 |
| 7.4 | 1.60 | 1.81 | 2.34 | -0.02 | 0.71 | 0.44 | 0.45 | -0.10 | 1.398 | 0.190 | 14.24 | 3.5 |
| 7.5 | 1.95 | 1.84 | 2.52 | 0.08 | 0.48 | 0.36 | 0.38 | -0.05 | 1.457 | 0.139 | 10.60 | 3.8 |
| 7.6 | 2.25 | 1.95 | 2.59 | 0.18 | 0.79 | 0.28 | 0.50 | 0.11 | 1.515 | 0.172 | 13.28 | 4.7 |
| 7.7 | 1.83 | 2.15 | 2.49 | -0.05 | 1.07 | 0.27 | 0.49 | 0.31 | 1.482 | 0.206 | 16.05 | 4.9 |
| 7.8 | 1.61 | 2.21 | 2.55 | -0.20 | 0.58 | 0.52 | 0.34 | 0.13 | 1.466 | 0.163 | 12.88 | 4.2 |
| 7.9 | 1.88 | 2.05 | 2.68 | -0.15 | 0.38 | 0.48 | 0.32 | 0.08 | 1.491 | 0.132 | 10.55 | 4.2 |
| 8.0 | 1.98 | 2.21 | 2.78 | -0.17 | 0.35 | 0.46 | 0.32 | 0.06 | 1.529 | 0.122 | 9.93 | 4.6 |
| 8.1 | 2.15 | 2.20 | 2.91 | -0.16 | 0.31 | 0.63 | 0.34 | 0.02 | 1.562 | 0.136 | 11.20 | 5.1 |
| 8.2 | 2.23 | 2.04 | 2.99 | -0.16 | 0.39 | 0.74 | 0.40 | 0.03 | 1.564 | 0.164 | 13.59 | 5.3 |
| 8.3 | 2.26 | 1.78 | 3.10 | -0.18 | 0.35 | 0.61 | 0.39 | 0.03 | 1.550 | 0.146 | 12.31 | 5.1 |
| 8.4 | 2.40 | 1.84 | 3.33 | -0.27 | 0.34 | 0.35 | 0.47 | 0.04 | 1.594 | 0.121 | 10.34 | 5.4 |
| 8.5 | 2.51 | 1.94 | 3.47 | -0.34 | 0.44 | 0.29 | 0.76 | -0.13 | 1.632 | 0.152 | 13.13 | 6.0 |
| 8.6 | 2.53 | 2.00 | 3.46 | -0.23 | 0.48 | 0.23 | 0.87 | -0.23 | 1.640 | 0.161 | 14.00 | 6.2 |
| 8.7 | 2.68 | 2.09 | 3.75 | -0.27 | 0.53 | 0.17 | 1.13 | -0.27 | 1.695 | 0.180 | 15.88 | 7.0 |
| 8.8 | 2.77 | 2.21 | 3.69 | -0.16 | 0.77 | 0.18 | 1.74 | -0.53 | 1.719 | 0.260 | 23.17 | 7.9 |
| 8.9 | 2.66 | 2.27 | 3.23 | 0.26 | 0.98 | 0.19 | 2.08 | -0.55 | 1.680 | 0.322 | 29.09 | 8.2 |
| 9.0 | 2.54 | 2.36 | 2.92 | 0.44 | 1.13 | 0.21 | 2.22 | -0.12 | 1.654 | 0.359 | 32.72 | 8.1 |
| 9.1 | 2.22 | 2.39 | 2.31 | 0.17 | 1.20 | 0.29 | 2.28 | 0.02 | 1.570 | 0.400 | 36.86 | 7.8 |
| 9.2 | 2.04 | 2.38 | 1.98 | 0.13 | 0.97 | 0.27 | 1.84 | 0.03 | 1.500 | 0.342 | 31.93 | 6.5 |
| 9.3 | 2.03 | 2.48 | 2.01 | 0.00 | 0.76 | 0.24 | 1.55 | -0.06 | 1.502 | 0.283 | 26.70 | 5.8 |
| 9.4 | 2.19 | 2.54 | 2.06 | 0.18 | 0.61 | 0.32 | 1.47 | -0.21 | 1.527 | 0.262 | 24.92 | 6.0 |
| 9.5 | 2.35 | 2.56 | 2.10 | 0.39 | 0.71 | 0.34 | 1.43 | 0.10 | 1.552 | 0.266 | 25.64 | 6.0 |
| 9.6 | 2.22 | 2.62 | 1.92 | 0.05 | 0.79 | 0.38 | 1.49 | 0.32 | 1.530 | 0.289 | 28.14 | 6.2 |
| 9.7 | 2.21 | 2.62 | 1.85 | -0.14 | 0.64 | 0.47 | 1.18 | 0.11 | 1.514 | 0.252 | 24.78 | 5.5 |
| 9.8 | 2.30 | 2.58 | 1.94 | -0.05 | 0.59 | 0.43 | 1.09 | -0.07 | 1.526 | 0.232 | 23.01 | 5.4 |
| 9.9 | 2.37 | 2.67 | 2.03 | 0.08 | 0.59 | 0.40 | 1.02 | 0.03 | 1.550 | 0.216 | 21.69 | 5.6 |
| 10.0 | 2.41 | 2.72 | 1.95 | -0.05 | 0.56 | 0.45 | 1.00 | 0.10 | 1.550 | 0.216 | 21.86 | 5.6 |
| 10.1 | 2.56 | 2.76 | 2.06 | -0.10 | 0.53 | 0.45 | 0.67 | 0.01 | 1.578 | 0.174 | 17.76 | 5.5 |
| 10.2 | 2.71 | 2.83 | 2.49 | -0.11 | 0.65 | 0.48 | 0.64 | -0.03 | 1.646 | 0.179 | 18.52 | 6.4 |
| 10.3 | 2.69 | 2.89 | 2.70 | -0.13 | 0.82 | 0.51 | 1.04 | -0.14 | 1.678 | 0.236 | 24.59 | 7.2 |
| 10.4 | 2.61 | 2.96 | 2.45 | 0.00 | 0.84 | 0.53 | 1.24 | -0.22 | 1.656 | 0.262 | 27.67 | 7.2 |
| 10.5 | 2.62 | 3.07 | 2.34 | 0.12 | 0.80 | 0.59 | 1.16 | -0.20 | 1.656 | 0.257 | 27.31 | 7.2 |
| 10.6 | 2.70 | 3.13 | 2.36 | 0.22 | 0.78 | 0.69 | 1.03 | -0.08 | 1.672 | 0.249 | 26.72 | 7.2 |
| 10.7 | 2.80 | 3.20 | 2.56 | 0.17 | 0.82 | 0.75 | 1.06 | 0.04 | 1.709 | 0.257 | 27.85 | 7.7 |
| 10.8 | 2.88 | 3.31 | 2.54 | 0.11 | 0.90 | 0.87 | 1.30 | 0.07 | 1.731 | 0.295 | 32.28 | 8.3 |
| 10.9 | 2.94 | 3.37 | 2.35 | 0.06 | 0.99 | 1.02 | 1.23 | 0.09 | 1.728 | 0.313 | 34.54 | 8.4 |
| 11.0 | 3.02 | 3.41 | 2.48 | 0.02 | 1.12 | 1.19 | 1.09 | 0.09 | 1.754 | 0.324 | 36.09 | 8.8 |
| 11.1 | 3.00 | 3.42 | 2.58 | -0.04 | 1.30 | 1.38 | 1.18 | 0.08 | 1.770 | 0.364 | 40.93 | 9.3 |
| 11.2 | 2.94 | 3.38 | 2.63 | -0.07 | 1.40 | 1.58 | 1.20 | 0.00 | 1.771 | 0.393 | 44.61 | 9.5 |
| 11.3 | 2.91 | 3.30 | 2.75 | -0.05 | 1.47 | 1.80 | 1.26 | -0.04 | 1.779 | 0.424 | 48.54 | 9.9 |
| 11.4 | 2.90 | 3.06 | 2.85 | -0.02 | 1.53 | 1.95 | 1.39 | -0.08 | 1.774 | 0.458 | 52.88 | 10.2 |
| 11.5 | 2.90 | 2.89 | 2.95 | 0.03 | 1.65 | 1.88 | 1.56 | -0.09 | 1.772 | 0.479 | 55.82 | 10.4 |
| 11.6 | 2.85 | 2.88 | 2.98 | 0.07 | 1.74 | 1.86 | 1.85 | -0.06 | 1.778 | 0.511 | 60.03 | 10.9 |
| 11.7 | 2.83 | 2.90 | 2.82 | 0.09 | 1.87 | 1.88 | 2.13 | -0.04 | 1.776 | 0.552 | 65.42 | 11.3 |
| 11.8 | 2.70 | 2.91 | 2.63 | 0.09 | 2.00 | 2.00 | 2.25 | 0.00 | 1.759 | 0.592 | 70.78 | 11.7 |
| 11.9 | 2.63 | 2.87 | 2.47 | 0.06 | 2.02 | 2.09 | 2.40 | 0.02 | 1.744 | 0.622 | 74.97 | 11.9 |
| 12.0 | 2.60 | 2.84 | 2.17 | 0.03 | 2.14 | 2.23 | 2.47 | -0.01 | 1.726 | 0.661 | 80.44 | 12.4 |
| 12.1 | 2.47 | 2.74 | 1.94 | 0.06 | 2.28 | 2.43 | 2.36 | -0.05 | 1.694 | 0.696 | 85.34 | 12.6 |
| 12.2 | 2.27 | 2.49 | 1.91 | 0.12 | 2.34 | 2.52 | 2.24 | -0.04 | 1.653 | 0.716 | 88.53 | 12.5 |
| 12.3 | 2.10 | 2.40 | 1.87 | 0.14 | 2.31 | 2.45 | 2.29 | 0.02 | 1.626 | 0.723 | 90.10 | 12.4 |
| 12.4 | 1.98 | 2.37 | 1.69 | 0.14 | 2.25 | 2.58 | 2.30 | 0.08 | 1.602 | 0.742 | 93.23 | 12.5 |
| 12.5 | 1.95 | 2.17 | 1.60 | 0.07 | 2.20 | 2.69 | 2.18 | 0.11 | 1.572 | 0.750 | 94.96 | 12.4 |
| 12.6 | 1.91 | 1.98 | 1.54 | 0.04 | 2.24 | 2.67 | 2.14 | 0.08 | 1.545 | 0.761 | 97.20 | 12.4 |
| 12.7 | 1.81 | 1.87 | 1.50 | 0.04 | 2.26 | 2.67 | 2.03 | 0.06 | 1.520 | 0.762 | 98.14 | 12.3 |
| 12.8 | 1.71 | 1.69 | 1.57 | 0.06 | 2.25 | 2.69 | 2.02 | 0.06 | 1.500 | 0.772 | 100.18 | 12.3 |
| 12.9 | 1.64 | 1.56 | 1.57 | 0.05 | 2.18 | 2.61 | 2.07 | 0.12 | 1.479 | 0.774 | 101.19 | 12.3 |
| 13.0 | 1.65 | 1.45 | 1.52 | -0.03 | 2.17 | 2.61 | 2.17 | 0.11 | 1.470 | 0.788 | 103.82 | 12.5 |
| 13.1 | 1.62 | 1.27 | 1.36 | -0.02 | 2.23 | 2.58 | 2.24 | 0.05 | 1.442 | 0.815 | 108.15 | 13.0 |
| 13.2 | 1.51 | 1.12 | 1.20 | 0.00 | 2.33 | 2.44 | 2.21 | 0.08 | 1.403 | 0.829 | 110.92 | 13.2 |
| 13.3 | 1.33 | 1.08 | 1.07 | -0.04 | 2.33 | 2.32 | 2.14 | 0.06 | 1.361 | 0.832 | 112.21 | 13.2 |
| 13.4 | 1.18 | 1.04 | 0.96 | -0.02 | 2.24 | 2.28 | 2.04 | 0.02 | 1.321 | 0.828 | 112.49 | 13.0 |
| 13.5 | 1.14 | 0.95 | 0.92 | 0.01 | 2.15 | 2.22 | 1.91 | 0.03 | 1.289 | 0.812 | 111.07 | 12.6 |
| 13.6 | 1.08 | 0.89 | 0.92 | 0.01 | 2.16 | 2.13 | 1.89 | 0.04 | 1.273 | 0.810 | 111.63 | 12.6 |
| 13.7 | 0.97 | 0.85 | 0.81 | 0.01 | 2.12 | 2.07 | 1.83 | 0.06 | 1.238 | 0.810 | 112.52 | 12.6 |
| 13.8 | 0.85 | 0.78 | 0.77 | -0.02 | 2.08 | 2.04 | 1.72 | 0.07 | 1.206 | 0.807 | 112.91 | 12.6 |
| 13.9 | 0.72 | 0.67 | 0.75 | -0.04 | 1.96 | 1.93 | 1.63 | 0.04 | 1.159 | 0.794 | 111.87 | 12.4 |
| 14.0 | 0.70 | 0.66 | 0.74 | -0.01 | 1.85 | 1.80 | 1.53 | 0.03 | 1.132 | 0.763 | 108.20 | 11.7 |
| 14.1 | 0.60 | 0.65 | 0.77 | -0.02 | 1.80 | 1.74 | 1.45 | 0.07 | 1.111 | 0.748 | 106.90 | 11.4 |
| 14.2 | 0.50 | 0.62 | 0.81 | -0.06 | 1.61 | 1.68 | 1.41 | 0.05 | 1.082 | 0.723 | 104.08 | 11.0 |
| 14.5 | 0.62 | 0.56 | 0.70 | -0.04 | 1.24 | 1.42 | 1.25 | -0.01 | 1.018 | 0.641 | 94.15 | 9.2 |
| 15.0 | 0.86 | 0.77 | 0.79 | 0.02 | 1.03 | 0.93 | 0.96 | 0.03 | 1.018 | 0.478 | 72.66 | 5.3 |
| 15.5 | 1.05 | 0.97 | 0.93 | -0.03 | 0.93 | 0.85 | 0.88 | 0.01 | 1.073 | 0.414 | 65.04 | 4.0 |
| 16.0 | 1.07 | 1.15 | 1.11 | 0.00 | 0.83 | 0.82 | 0.75 | -0.01 | 1.113 | 0.360 | 58.35 | 3.1 |
| 16.5 | 1.19 | 1.28 | 1.20 | 0.00 | 0.80 | 0.82 | 0.84 | -0.03 | 1.161 | 0.353 | 58.99 | 3.1 |
| 17.0 | 1.34 | 1.47 | 1.28 | 0.00 | 0.72 | 0.88 | 0.74 | 0.04 | 1.211 | 0.321 | 55.37 | 3.0 |
| 17.5 | 1.45 | 1.43 | 1.33 | -0.02 | 0.81 | 1.01 | 0.86 | 0.03 | 1.239 | 0.362 | 64.22 | 3.7 |
| 18.0 | 1.50 | 1.35 | 1.49 | 0.00 | 1.10 | 1.33 | 0.95 | -0.01 | 1.279 | 0.439 | 80.16 | 5.1 |
| 18.5 | 1.42 | 1.20 | 1.39 | 0.06 | 1.15 | 1.48 | 1.18 | 0.10 | 1.261 | 0.504 | 94.55 | 6.1 |
| 19.0 | 1.41 | 0.95 | 1.34 | -0.06 | 1.23 | 1.22 | 1.14 | 0.02 | 1.215 | 0.492 | 94.68 | 5.8 |
| 19.5 | 1.31 | 1.09 | 1.32 | 0.02 | 1.09 | 1.09 | 1.04 | 0.03 | 1.200 | 0.448 | 88.50 | 4.8 |
| 20.0 | 1.29 | 1.15 | 1.26 | -0.10 | 1.19 | 1.07 | 1.18 | 0.05 | 1.209 | 0.475 | 96.35 | 5.3 |
| 20.5 | 1.30 | 1.18 | 1.32 | -0.03 | 1.19 | 1.21 | 1.15 | -0.04 | 1.226 | 0.483 | 100.40 | 5.5 |
| 21.0 | 1.25 | 1.24 | 1.26 | -0.01 | 1.45 | 1.34 | 1.31 | -0.03 | 1.246 | 0.549 | 116.83 | 6.8 |
| 21.5 | 1.07 | 0.87 | 1.12 | -0.03 | 1.43 | 1.37 | 1.36 | -0.03 | 1.170 | 0.593 | 129.24 | 7.6 |
| 22.0 | 0.82 | 0.81 | 0.96 | 0.06 | 1.51 | 1.19 | 1.34 | -0.04 | 1.110 | 0.606 | 135.20 | 7.9 |
| 22.5 | 0.74 | 0.75 | 0.86 | 0.00 | 1.40 | 1.43 | 1.48 | 0.02 | 1.101 | 0.653 | 148.96 | 9.0 |
| 23.0 | 0.51 | 0.63 | 0.66 | -0.02 | 1.22 | 1.26 | 1.24 | 0.02 | 0.996 | 0.624 | 145.46 | 8.9 |
| 23.5 | 0.65 | 0.56 | 0.73 | -0.04 | 1.07 | 1.01 | 1.08 | -0.02 | 0.971 | 0.542 | 129.13 | 7.1 |
| 24.0 | 0.74 | 0.65 | 0.79 | -0.01 | 1.07 | 0.94 | 1.14 | -0.04 | 1.000 | 0.524 | 127.49 | 6.5 |
| 24.5 | 0.48 | 0.67 | 0.55 | 0.02 | 1.14 | 0.99 | 1.21 | -0.03 | 0.952 | 0.584 | 144.95 | 8.3 |

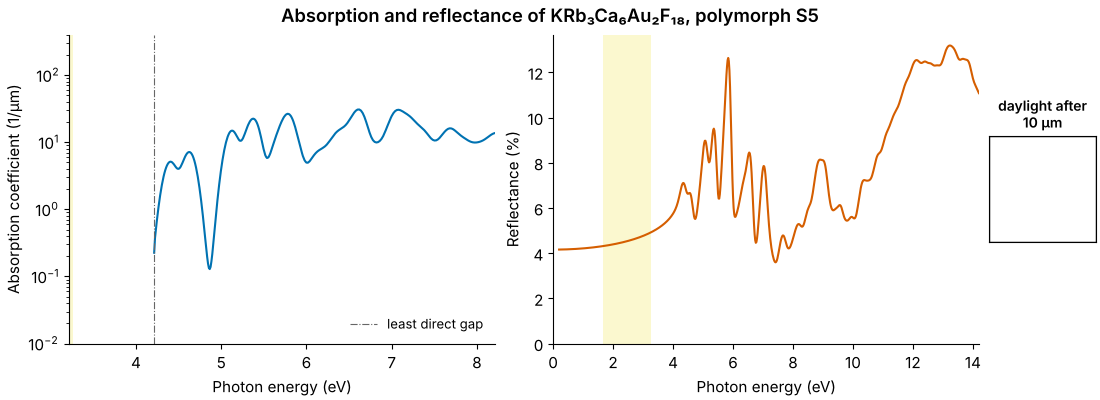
The absorption coefficient of the mean permittivity (left), and the reflectance face on as a mean over polarisations, smoothed by 0.05 eV (middle), moved up by 1.15 eV to HSE06's gap. Yellow marks the visible range. The square is the colour of daylight after 10 µm of the crystal, with no loss to reflection.

Daylight that has passed 10 µm of the crystal has the CIELAB coordinates L* 100, a* 0, b* 0, which is colourless. With no shift it has L* 100, a* 0, b* 0, which is colourless. Daylight and the eye are the CIE's standards, D65 and the observer of 1931. Excitons, which are left out, absorb below the gap, and so could colour it.

These are the most prominent peaks of the mean ε₂ between bands below 14 eV, after smoothing by 0.1 eV. The shares are those of the transitions within 0.25 eV of each, by the shells on which they start and end.

| Energy (eV) | ε₂ | Largest shares |
| --- | --- | --- |
| 5.34 | 0.98 | Au d → Au d 27%, Au d → F p 23% and Au d → Au s 12% |
| 5.76 | 1.02 | Au d → F p 19%, Au d → Au p 19% and Au d → Au d 17% |
| 6.56 | 1.13 | Au d → Au p 18%, Au d → F p 16% and Au d → Au d 11% |
| 7.08 | 1.09 | Au d → Au p 20%, Au d → F p 14% and F p → Au d 10% |
| 9.04 | 1.16 | F p → Au d 26%, F p → F p 20% and F p → Au s 9% |
| 12.40 | 2.36 | F p → Ca d 57% |

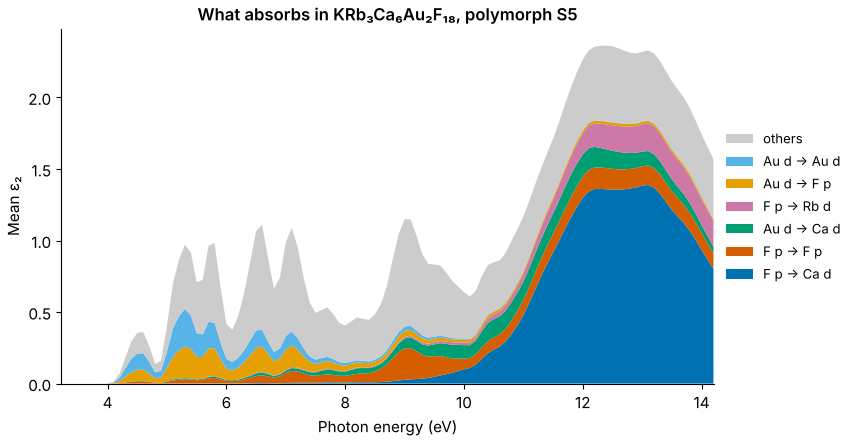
The mean ε₂, moved up by 1.15 eV to HSE06's gap, smoothed by 0.1 eV and split by the shells on which its transitions start and end. The shares are those at the coarser mesh's points, by the states' weights in the atoms' spheres.

#### Energy loss and films

A fast electron loses energy in proportion to −Im(1/ε), which peaks at a plasmon, where ε₁ passes through zero. A peak at which ε₁ stays far from zero comes from transitions between bands, and the main plasmon can lie above the range shown. Local fields, which are left out, move such peaks, and transitions above 30 eV count here only by their static part. The curve is highest near the end of its range, and isn't reliable there, since local fields can damp such a rise strongly and the calculated bands are running out.

A free-standing film of thickness d passes the share |(1 − r²) e^(iδ) / (1 − r² e^(2iδ))|² of the light, with r = (√ε − 1)/(√ε + 1) and δ = 2π √ε d/λ. The table gives it in %, for the mean permittivity.

| Wavelength (nm) | 50 nm | 200 nm | 1000 nm |
| --- | --- | --- | --- |
| 193 | 41.0 | 3.2 | 0.0 |
| 248 | 68.8 | 40.9 | 1.6 |
| 355 | 82.0 | 91.8 | 98.5 |
| 405 | 84.4 | 82.8 | 88.2 |
| 486 | 87.6 | 89.9 | 86.3 |
| 589 | 90.7 | 99.7 | 93.6 |
| 656 | 92.2 | 99.1 | 87.2 |
| 1064 | 96.7 | 85.1 | 96.5 |
| 1550 | 98.4 | 86.1 | 99.6 |
| 2500 | 99.4 | 92.1 | 93.6 |

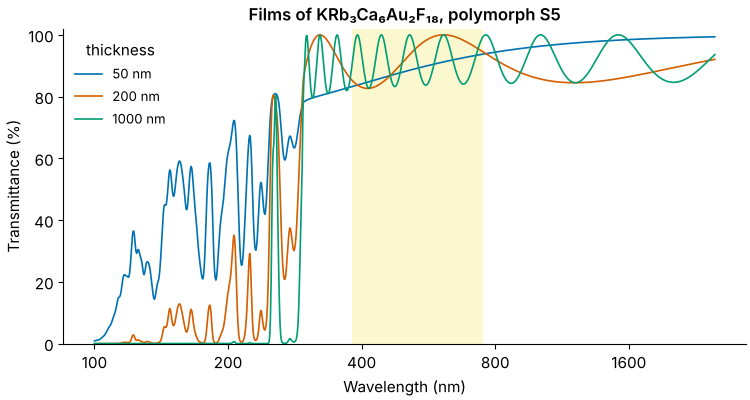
The transmittance of free-standing films of fine grains, with their interference fringes, moved up by 1.15 eV to HSE06's gap. Yellow marks the visible range.

#### Refractive index

Under the gap the principal indices are the roots of the tensor's eigenvalues, and the birefringence is the greatest less the least. The lattice's part, which lowers the index in the infrared, is left out.

| Wavelength (nm) | Least | Middle | Greatest | Mean | Birefringence |
| --- | --- | --- | --- | --- | --- |
| 355 | 1.542 | 1.582 | 1.623 | 1.583 | 0.081 |
| 405 | 1.527 | 1.559 | 1.596 | 1.561 | 0.069 |
| 486 | 1.514 | 1.541 | 1.573 | 1.543 | 0.059 |
| 589 | 1.506 | 1.530 | 1.560 | 1.532 | 0.053 |
| 656 | 1.503 | 1.526 | 1.554 | 1.528 | 0.051 |
| 1064 | 1.496 | 1.516 | 1.542 | 1.518 | 0.046 |
| 1550 | 1.493 | 1.513 | 1.538 | 1.515 | 0.045 |
| 2500 | 1.492 | 1.511 | 1.536 | 1.513 | 0.044 |
| 5000 | 1.492 | 1.510 | 1.535 | 1.512 | 0.044 |

The Abbe number is (n₅₈₉ − 1)/(n₄₈₆ − n₆₅₆) = 0.5319/0.01514 = 35. Infrared phonons and excitons, which are missing, would both lower it.

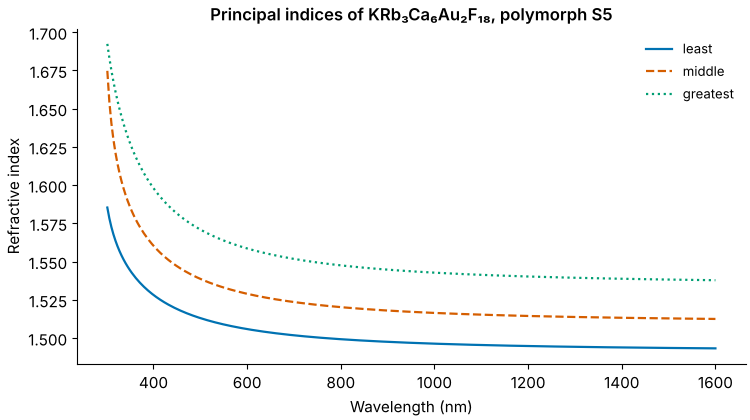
The three principal refractive indices where the crystal doesn't absorb by direct transitions, moved up by 1.15 eV to HSE06's gap. The lattice's part is left out.

Up to 3.16 eV the mean permittivity fits Sellmeier's form n² = 1.8160 + 0.4707 λ²/(λ² − 0.03949), with λ in µm, and misses by 1.4e-04 as a root mean square. From it come the group index, n − λ dn/dλ, and the dispersion of the group velocity, λ³/(2πc²) d²n/dλ². The lattice's part, which turns the dispersion negative in the infrared, is left out.

| Wavelength (nm) | Index | Group index | Dispersion (fs²/mm) |
| --- | --- | --- | --- |
| 405 | 1.561 | 1.687 | 378 |
| 486 | 1.543 | 1.617 | 238 |
| 589 | 1.532 | 1.577 | 162 |
| 656 | 1.528 | 1.562 | 135 |
| 1064 | 1.518 | 1.529 | 69 |
| 1550 | 1.515 | 1.520 | 44 |
| 2500 | 1.513 | 1.515 | 27 |

#### Excitons

The gap is indirect, so this is the exciton between the two band edges, and not the one that light makes directly. The band structure's run gave the edges' curvatures along x, y and z, as inverse masses in units of the free electron's: 0.000, 1.344, 0.000 for holes and 0.126, 0.378, 0.157 for electrons. Their means are 0.448 and 0.220, so the reduced mass is μ = 1/(0.448 + 0.220) = 1.496. With the electronic permittivity ε = 2.29, the hydrogen model binds an exciton by 13.606 eV × μ/ε² = 3894 meV, at a radius of 0.529 Å × ε/μ = 0.8 Å. That radius is under 8 Å, the least at which the model is trusted here, so the number only says that the exciton is tightly bound.

#### Error bars

Each value was found again from the coarser mesh's spectrum, and with the gap raised by its own error bar. Its error bar is the root of the sum of the two changes' squares. That covers the sampling of the Brillouin zone alone. The last column has each value with r²SCAN+rVV10's own gap, and so shows how much it hangs on the functional. Neither covers excitons, local fields or the lattice's motion.

|  | Finer mesh | Coarser mesh | Gap raised by its error bar | ± | With no shift |
| --- | --- | --- | --- | --- | --- |
| Mean electronic permittivity after the shift | 2.287 | 2.282 | 2.286 | 0.005 | 2.433 |
| Least principal permittivity | 2.224 | 2.224 | 2.224 | 0.000 | 2.349 |
| Greatest principal permittivity | 2.355 | 2.344 | 2.355 | 0.012 | 2.524 |
| Mean index at 589 nm | 1.5319 | 1.5301 | 1.5318 | 0.0018 | 1.5965 |
| Birefringence at 589 nm without local fields | 0.0531 | 0.0485 | 0.0531 | 0.0046 | 0.0779 |
| Abbe number | 35.1 | 35.6 | 35.2 | 0.5 | 17.4 |
| Energy at which absorption first reaches 1 per µm (eV) | 4.261 | 4.280 | 4.265 | 0.019 | 3.126 |
| Absorption 0.5 eV above the least direct gap (1/µm) | 3.69 | 1.82 | 3.69 | 1.87 | 2.74 |
| Absorption 1 eV above the least direct gap (1/µm) | 10.67 | 14.88 | 10.63 | 4.21 | 8.13 |
| Reflectance at 589 nm (%) | 4.42 | 4.39 | 4.41 | 0.02 | 5.28 |

The error bar of HSE06's gaps is the 0.0036 eV between its two meshes, and covers the mesh alone.

#### Limits

The run that gave the spectrum's density probably hadn't settled. Its gap of 2.66 eV lies well under the 2.80 and 2.81 eV of the runs without rVV10, so it is probably too narrow by most of that difference, and the shift too large. HSE06's gap doesn't rest on it.

The least gap is 0.40 eV under the least direct one, and absorption between the two, which needs a phonon, is left out.

The shift rests on HSE06. Another hybrid can give another gap, which the error bars don't cover.

The exciton's radius is too small for the hydrogen model, so its binding is only a rough size.

Local fields differ between the axes, so they can change the birefringence by far more than its error bar here. A self-consistent response to a field includes them, and this spectrum doesn't.

Gaussians at a few k-points give the absorption just above the edge as separate bumps, and what they spill under the least direct gap is cut from ε₂ but kept in ε₁. So the onset and any thin film's efficiency are rough.

HSE06's gap may not have fully settled, since a run with more cycles gives a slightly different one. The error bars don't cover that.

```

mean index at 589 nm: 1.578, not 1.532 (3% more)
local fields are still left out, and the other values, tables and pictures keep the first bands
wall time: 5869 s on 16 CPU cores (Intel(R) Xeon(R) Processor)
```

Further known sources of error: the limited number of empty bands.

## Carrier masses of KRb3Ca6Au2F18 (S5)

The bands are VASP's, in r²SCAN, with a Hubbard U where the polymorph has one.

The values are those of state S5, which stands for the polymorph.

### The bands

The cell, in Å, is the one relaxed in r²SCAN+rVV10, with 60 atoms. Tensors below are in its Cartesian frame, directions in square brackets are the nearest short multiples of its vectors, within 8°, and k-points are fractions of its reciprocal vectors.

```
    0.0000    -3.5466     0.0000
  -12.1632     0.0000    -0.0072
    0.5978     0.0000   -22.5443
```

The density was found in r²SCAN without spin–orbit coupling, in VASP, with plane waves to 500 eV on a 7×2×2 mesh. rVV10, which serves the forces, is left out.

VASP printed these iterations, with the energy, its change and the residuals:

```
       N       E                     dE             d eps       ncg     rms          rms(c)
DAV:   1    -0.772425284896E+03   -0.77243E+03   -0.14152E+01 16592   0.224E+01    0.247E+01
DAV:   2    -0.772324705356E+03    0.10058E+00   -0.32075E+00 14804   0.102E+01    0.103E+01
DAV:   3    -0.772281604820E+03    0.43101E-01   -0.64945E-01 18472   0.408E+00    0.822E+00
DAV:   4    -0.772286685115E+03   -0.50803E-02   -0.13676E-01 17072   0.182E+00    0.473E+00
DAV:   5    -0.772267508403E+03    0.19177E-01   -0.62716E-02 18688   0.219E+00    0.328E+00
DAV:   6    -0.772264781142E+03    0.27273E-02   -0.39558E-02 17696   0.830E-01    0.198E+00
DAV:   7    -0.772263056567E+03    0.17246E-02   -0.13889E-02 17832   0.494E-01    0.136E+00
DAV:   8    -0.772261525781E+03    0.15308E-02   -0.43120E-03 15608   0.340E-01    0.589E-01
DAV:   9    -0.772259801589E+03    0.17242E-02   -0.26027E-03 16152   0.528E-01    0.370E-01
DAV:  10    -0.772259873378E+03   -0.71789E-04   -0.41726E-03 16904   0.232E-01    0.216E-01
DAV:  11    -0.772259806036E+03    0.67342E-04   -0.26057E-04  9120   0.822E-02    0.170E-01
DAV:  12    -0.772259721647E+03    0.84389E-04   -0.91858E-05  7440   0.659E-02    0.145E-01
DAV:  13    -0.772259524210E+03    0.19744E-03   -0.82058E-04 13424   0.194E-01    0.146E-01
DAV:  14    -0.772259407596E+03    0.11661E-03   -0.37816E-04  9832   0.162E-01    0.111E-01
DAV:  15    -0.772259447097E+03   -0.39501E-04   -0.83550E-04 12360   0.917E-02    0.870E-02
DAV:  16    -0.772259460853E+03   -0.13756E-04   -0.63764E-05  7424   0.535E-02    0.840E-02
DAV:  17    -0.772259459680E+03    0.11739E-05   -0.33719E-05  7280   0.427E-02
   1 F= -.77225946E+03 E0= -.77225946E+03  d E =-.946729E-14
```

Transport needs the bands' slopes within a few kT of each edge, which a uniform mesh smooths over where a valley is narrow. So the levels were found on a 12×4×2 mesh, and its spacing was then halved at some of the places where a band bends sharply near an edge, the sharpest first. That gave 97 distinct k-points, 42 of them on the uniform mesh. 7 valence and 4 conduction bands come within 1.2 eV of the edges, and BoltzTraP2 fitted each by a Fourier series that reaches 180 Å in real space. The density, the levels and the fit took 19459 s on 16 CPUs (AMD EPYC).

These are the levels in eV that VASP returned at those k-points, beginning with the nearest to either edge. V1 is the highest valence level and C1 the lowest conduction level.

| k | V3 | V2 | V1 | C1 | C2 | C3 |
| --- | --- | --- | --- | --- | --- | --- |
| (0, 0, 0) | 0.9073 | 1.2418 | 1.4171 | 4.6767 | 4.7302 | 5.2771 |
| (0.417, 0.5, 0) | 1.3541 | 1.7566 | 1.8786 | 5.2892 | 5.3591 | 6.2396 |
| (0.417, 0.5, 0.5) | 1.3542 | 1.7565 | 1.8786 | 5.2892 | 5.3592 | 6.2396 |
| (0.417, 0.5, 0.25) | 1.3541 | 1.7565 | 1.8786 | 5.2892 | 5.3591 | 6.2396 |
| (0.417, 0.375, 0) | 1.3543 | 1.7564 | 1.8785 | 5.2887 | 5.3580 | 6.2420 |
| (0.417, 0.375, 0.25) | 1.3543 | 1.7564 | 1.8785 | 5.2887 | 5.3580 | 6.2420 |
| (0.417, 0.375, 0.5) | 1.3543 | 1.7564 | 1.8785 | 5.2887 | 5.3580 | 6.2420 |
| (0.417, 0.375, −0.25) | 1.3543 | 1.7564 | 1.8785 | 5.2887 | 5.3580 | 6.2420 |
| (0.417, 0.25, 0) | 1.3546 | 1.7561 | 1.8784 | 5.2875 | 5.3553 | 6.2477 |
| (0.417, 0.25, 0.5) | 1.3546 | 1.7561 | 1.8783 | 5.2875 | 5.3553 | 6.2477 |
| (0.417, 0, 0) | 1.3551 | 1.7557 | 1.8782 | 5.2858 | 5.3515 | 6.2557 |
| (0.417, 0, 0.5) | 1.3551 | 1.7557 | 1.8781 | 5.2858 | 5.3515 | 6.2557 |
| (0, 0, 0.5) | 0.9073 | 1.2417 | 1.4171 | 4.6824 | 4.7238 | 5.2779 |
| (0, 0.25, 0) | 0.9073 | 1.2422 | 1.4172 | 4.6830 | 4.7330 | 5.2567 |
| (0, 0.25, 0.5) | 0.9073 | 1.2422 | 1.4172 | 4.6883 | 4.7274 | 5.2575 |
| (0, 0.5, 0) | 0.9072 | 1.2427 | 1.4173 | 4.6893 | 4.7361 | 5.2361 |
| (0, 0.5, 0.5) | 0.9073 | 1.2426 | 1.4173 | 4.6940 | 4.7311 | 5.2369 |
| (0.375, 0.5, 0) | 1.1035 | 1.6621 | 1.8619 | 5.1559 | 5.2027 | 6.0068 |
| (0.375, 0.5, 0.25) | 1.1036 | 1.6622 | 1.8619 | 5.1559 | 5.2027 | 6.0068 |
| (0.375, 0.5, 0.5) | 1.1036 | 1.6621 | 1.8619 | 5.1559 | 5.2027 | 6.0068 |
| (0.375, 0.375, 0) | 1.1037 | 1.6620 | 1.8617 | 5.1552 | 5.2017 | 6.0093 |
| (0.375, 0.375, 0.25) | 1.1037 | 1.6620 | 1.8617 | 5.1552 | 5.2017 | 6.0093 |
| (0.375, 0.375, 0.5) | 1.1037 | 1.6620 | 1.8617 | 5.1552 | 5.2017 | 6.0093 |
| (0.375, 0.375, −0.25) | 1.1037 | 1.6620 | 1.8617 | 5.1552 | 5.2017 | 6.0094 |
| (0.083, 0, 0) | 0.8964 | 1.2582 | 1.4522 | 4.7065 | 4.7536 | 5.3128 |
| (0.5, 0.5, 0.5) | 1.7407 | 1.7492 | 1.8515 | 5.5869 | 5.7800 | 5.9827 |
| (0.5, 0.5, 0) | 1.7407 | 1.7492 | 1.8514 | 5.5869 | 5.7799 | 5.9827 |
| (0.5, 0.375, 0) | 1.7407 | 1.7493 | 1.8514 | 5.5870 | 5.7783 | 5.9821 |
| (0.5, 0.375, 0.25) | 1.7407 | 1.7493 | 1.8514 | 5.5870 | 5.7783 | 5.9820 |
| (0.5, 0.5, 0.25) | 1.7407 | 1.7491 | 1.8514 | 5.5869 | 5.7799 | 5.9827 |
| (0.5, 0.438, 0) | 1.7407 | 1.7492 | 1.8514 | 5.5869 | 5.7795 | 5.9826 |
| (0.5, 0.438, −0.125) | 1.7407 | 1.7492 | 1.8514 | 5.5869 | 5.7795 | 5.9826 |
| (0.5, 0.375, 0.5) | 1.7407 | 1.7493 | 1.8513 | 5.5870 | 5.7783 | 5.9820 |
| (0.5, 0.375, −0.25) | 1.7407 | 1.7494 | 1.8513 | 5.5870 | 5.7783 | 5.9820 |
| (0.5, 0.375, 0.125) | 1.7407 | 1.7493 | 1.8513 | 5.5870 | 5.7783 | 5.9820 |
| (0.5, 0.375, −0.125) | 1.7407 | 1.7493 | 1.8513 | 5.5870 | 5.7783 | 5.9820 |
| (0.5, 0.312, 0) | 1.7407 | 1.7495 | 1.8512 | 5.5871 | 5.7765 | 5.9813 |
| (0.5, 0.312, 0.125) | 1.7407 | 1.7495 | 1.8512 | 5.5871 | 5.7765 | 5.9813 |
| (0.5, 0.25, 0) | 1.7408 | 1.7498 | 1.8511 | 5.5872 | 5.7744 | 5.9803 |
| (0.5, 0.25, 0.5) | 1.7408 | 1.7497 | 1.8511 | 5.5872 | 5.7744 | 5.9803 |
| (0.5, 0.25, 0.25) | 1.7407 | 1.7497 | 1.8511 | 5.5872 | 5.7744 | 5.9803 |
| (0.5, 0.25, −0.25) | 1.7407 | 1.7497 | 1.8511 | 5.5871 | 5.7744 | 5.9803 |
| (0.5, 0.125, 0) | 1.7408 | 1.7502 | 1.8509 | 5.5873 | 5.7705 | 5.9787 |
| (0.5, 0.125, 0.25) | 1.7408 | 1.7501 | 1.8509 | 5.5874 | 5.7705 | 5.9786 |
| (0.5, 0.125, −0.25) | 1.7408 | 1.7501 | 1.8509 | 5.5873 | 5.7705 | 5.9786 |
| (0.5, 0, 0) | 1.7408 | 1.7503 | 1.8508 | 5.5874 | 5.7689 | 5.9779 |
| (0.5, 0.125, 0.5) | 1.7408 | 1.7501 | 1.8508 | 5.5874 | 5.7705 | 5.9786 |
| (0.5, 0, 0.5) | 1.7408 | 1.7502 | 1.8507 | 5.5874 | 5.7688 | 5.9779 |
| (0.5, 0, 0.25) | 1.7408 | 1.7503 | 1.8507 | 5.5874 | 5.7688 | 5.9779 |
| (0.083, 0, 0.5) | 0.8963 | 1.2582 | 1.4522 | 4.7114 | 4.7482 | 5.3135 |
| (0.083, 0.25, 0) | 0.8963 | 1.2587 | 1.4526 | 4.7123 | 4.7566 | 5.2933 |
| (0.458, 0, 0) | 1.5781 | 1.8244 | 1.8453 | 5.4586 | 5.5621 | 6.2388 |
| (0.458, 0, 0.25) | 1.5781 | 1.8245 | 1.8453 | 5.4586 | 5.5621 | 6.2387 |
| (0.458, 0, 0.5) | 1.5781 | 1.8244 | 1.8453 | 5.4586 | 5.5621 | 6.2387 |
| (0.458, 0.125, 0) | 1.5780 | 1.8246 | 1.8453 | 5.4588 | 5.5634 | 6.2389 |
| (0.458, 0.125, 0.25) | 1.5780 | 1.8246 | 1.8453 | 5.4588 | 5.5634 | 6.2388 |
| (0.458, 0.125, −0.25) | 1.5780 | 1.8246 | 1.8453 | 5.4588 | 5.5634 | 6.2388 |
| (0.458, 0.125, 0.5) | 1.5780 | 1.8245 | 1.8452 | 5.4588 | 5.5634 | 6.2388 |
| (0.458, 0.25, 0) | 1.5777 | 1.8248 | 1.8452 | 5.4594 | 5.5664 | 6.2391 |
| (0.458, 0.25, 0.25) | 1.5777 | 1.8248 | 1.8452 | 5.4594 | 5.5664 | 6.2391 |
| (0.458, 0.25, 0.5) | 1.5777 | 1.8248 | 1.8452 | 5.4594 | 5.5663 | 6.2391 |
| (0.458, 0.25, −0.25) | 1.5777 | 1.8248 | 1.8452 | 5.4594 | 5.5664 | 6.2390 |
| (0.458, 0.375, −0.25) | 1.5774 | 1.8250 | 1.8452 | 5.4599 | 5.5694 | 6.2393 |
| (0.458, 0.375, 0) | 1.5774 | 1.8251 | 1.8451 | 5.4599 | 5.5694 | 6.2393 |
| (0.458, 0.375, 0.25) | 1.5773 | 1.8251 | 1.8451 | 5.4599 | 5.5694 | 6.2393 |
| (0.458, 0.375, 0.5) | 1.5774 | 1.8251 | 1.8451 | 5.4599 | 5.5694 | 6.2393 |
| (0.458, 0.5, 0) | 1.5772 | 1.8252 | 1.8451 | 5.4602 | 5.5707 | 6.2394 |
| (0.458, 0.5, 0.25) | 1.5772 | 1.8252 | 1.8451 | 5.4602 | 5.5706 | 6.2394 |
| (0.458, 0.5, 0.5) | 1.5772 | 1.8252 | 1.8451 | 5.4602 | 5.5707 | 6.2394 |
| (0.479, 0.438, 0) | 1.6691 | 1.8033 | 1.8451 | 5.5454 | 5.6946 | 6.0886 |
| (0.479, 0.375, 0) | 1.6692 | 1.8033 | 1.8450 | 5.5453 | 5.6936 | 6.0879 |
| (0.479, 0.375, 0.125) | 1.6692 | 1.8033 | 1.8450 | 5.5453 | 5.6935 | 6.0879 |
| (0.479, 0.375, −0.125) | 1.6692 | 1.8033 | 1.8450 | 5.5453 | 5.6936 | 6.0879 |
| (0.479, 0.438, −0.125) | 1.6691 | 1.8033 | 1.8450 | 5.5453 | 5.6946 | 6.0886 |
| (0.479, 0.312, 0) | 1.6693 | 1.8034 | 1.8449 | 5.5453 | 5.6920 | 6.0868 |
| (0.479, 0.312, 0.125) | 1.6693 | 1.8034 | 1.8449 | 5.5453 | 5.6920 | 6.0868 |
| (0.083, 0.25, 0.5) | 0.8963 | 1.2587 | 1.4526 | 4.7168 | 4.7516 | 5.2939 |
| (0.083, 0.5, 0) | 0.8962 | 1.2590 | 1.4530 | 4.7181 | 4.7597 | 5.2736 |
| (0.083, 0.5, 0.5) | 0.8962 | 1.2590 | 1.4530 | 4.7222 | 4.7553 | 5.2743 |
| (0.333, 0.5, 0) | 0.8848 | 1.5635 | 1.8132 | 5.0548 | 5.0869 | 5.8191 |
| (0.333, 0.5, 0.5) | 0.8848 | 1.5636 | 1.8132 | 5.0551 | 5.0868 | 5.8192 |
| (0.333, 0.25, 0) | 0.8856 | 1.5631 | 1.8124 | 5.0520 | 5.0838 | 5.8288 |
| (0.333, 0.25, 0.5) | 0.8856 | 1.5631 | 1.8123 | 5.0522 | 5.0835 | 5.8288 |
| (0.333, 0, 0) | 0.8863 | 1.5626 | 1.8115 | 5.0491 | 5.0806 | 5.8384 |
| (0.333, 0, 0.5) | 0.8864 | 1.5626 | 1.8115 | 5.0493 | 5.0804 | 5.8385 |
| (0.167, 0, 0) | 0.8710 | 1.3093 | 1.5462 | 4.7862 | 4.8194 | 5.4136 |
| (0.167, 0, 0.5) | 0.8711 | 1.3093 | 1.5463 | 4.7893 | 4.8160 | 5.4140 |
| (0.167, 0.25, 0) | 0.8708 | 1.3096 | 1.5472 | 4.7909 | 4.8222 | 5.3969 |
| (0.167, 0.25, 0.5) | 0.8708 | 1.3096 | 1.5472 | 4.7939 | 4.8191 | 5.3973 |
| (0.167, 0.5, 0) | 0.8706 | 1.3100 | 1.5481 | 4.7959 | 4.8253 | 5.3802 |
| (0.167, 0.5, 0.5) | 0.8706 | 1.3099 | 1.5480 | 4.7986 | 4.8223 | 5.3805 |
| (0.25, 0.5, 0) | 0.8466 | 1.4054 | 1.6787 | 4.9075 | 4.9284 | 5.5529 |
| (0.25, 0.5, 0.5) | 0.8466 | 1.4053 | 1.6787 | 4.9086 | 4.9272 | 5.5531 |
| (0.25, 0.25, 0) | 0.8470 | 1.4049 | 1.6776 | 4.9035 | 4.9256 | 5.5657 |
| (0.25, 0.25, 0.5) | 0.8469 | 1.4049 | 1.6776 | 4.9047 | 4.9243 | 5.5659 |
| (0.25, 0, 0) | 0.8474 | 1.4045 | 1.6764 | 4.8997 | 4.9229 | 5.5785 |
| (0.25, 0, 0.5) | 0.8473 | 1.4046 | 1.6764 | 4.9009 | 4.9215 | 5.5787 |

BoltzTraP2 returned 1.8832 eV for the valence band's top and 4.6767 eV for the conduction band's bottom. Their difference is a gap of 2.793 eV, against 2.769 eV in the run that relaxed the cell, which had rVV10 and other settings. A semilocal gap is too narrow, and a hybrid functional widens it by mixing in exact exchange. In separate runs in our DFT code, the dielectric-dependent hybrid of r²SCAN made this state's gap 3.442 eV wider than r²SCAN did, so for transport the two sides were moved that much further apart. That matters only for carriers that heat excites across it, and leaves the masses as they are.

A series can swing between its points, so 40 further k-points beside the edges were calculated and kept out of the fit:

| k | V1 calculated | V1 fitted | C1 calculated | C1 fitted |
| --- | --- | --- | --- | --- |
| (−0.002, 0.011, 0.035) | 1.4171 | 1.4171 | 4.6768 | 4.6768 |
| (0.013, −0.028, 0.026) | 1.4179 | 1.4180 | 4.6776 | 4.6777 |
| (0.008, 0.071, −0.095) | 1.4174 | 1.4174 | 4.6780 | 4.6781 |
| (0.034, −0.057, −0.176) | 1.4231 | 1.4231 | 4.6836 | 4.6838 |
| (−0.002, 0.011, −0.464) | 1.4171 | 1.4171 | 4.6824 | 4.6824 |
| (0.013, −0.028, −0.474) | 1.4180 | 1.4180 | 4.6832 | 4.6831 |
| (0.008, 0.071, 0.405) | 1.4174 | 1.4174 | 4.6828 | 4.6827 |
| (0.034, −0.057, 0.324) | 1.4231 | 1.4231 | 4.6861 | 4.6861 |
| (−0.002, 0.261, 0.035) | 1.4172 | 1.4172 | 4.6835 | 4.6835 |
| (0.013, 0.222, 0.026) | 1.4181 | 1.4181 | 4.6826 | 4.6827 |
| (0.008, 0.321, −0.095) | 1.4175 | 1.4174 | 4.6863 | 4.6864 |
| (0.034, 0.193, −0.176) | 1.4232 | 1.4232 | 4.6871 | 4.6874 |
| (−0.002, 0.261, −0.464) | 1.4172 | 1.4172 | 4.6886 | 4.6886 |
| (0.013, 0.222, −0.474) | 1.4181 | 1.4181 | 4.6879 | 4.6879 |
| (0.008, 0.321, 0.405) | 1.4176 | 1.4175 | 4.6906 | 4.6905 |
| (0.034, 0.193, 0.324) | 1.4232 | 1.4232 | 4.6896 | 4.6896 |
| (−0.002, −0.489, 0.035) | 1.4173 | 1.4173 | 4.6894 | 4.6894 |
| (0.013, 0.472, 0.026) | 1.4182 | 1.4182 | 4.6900 | 4.6900 |
| (0.008, −0.429, −0.095) | 1.4177 | 1.4175 | 4.6895 | 4.6894 |
| (0.034, 0.443, −0.176) | 1.4234 | 1.4233 | 4.6950 | 4.6951 |
| (0.414, 0.011, 0.035) | 1.8784 | 1.8796 | 5.2770 | 5.2772 |
| (0.43, −0.028, 0.026) | 1.8740 | 1.8671 | 5.3364 | 5.3344 |
| (0.425, 0.071, −0.095) | 1.8762 | 1.8711 | 5.3167 | 5.3147 |
| (0.451, −0.057, −0.176) | 1.8556 | 1.8488 | 5.4252 | 5.4236 |
| (0.414, 0.011, −0.464) | 1.8783 | 1.8795 | 5.2769 | 5.2772 |
| (0.43, −0.028, −0.474) | 1.8740 | 1.8671 | 5.3364 | 5.3344 |
| (0.425, 0.071, 0.405) | 1.8762 | 1.8710 | 5.3167 | 5.3147 |
| (0.451, −0.057, 0.324) | 1.8556 | 1.8488 | 5.4252 | 5.4237 |
| (0.414, 0.261, 0.035) | 1.8786 | 1.8796 | 5.2788 | 5.2790 |
| (0.43, 0.222, 0.026) | 1.8741 | 1.8677 | 5.3376 | 5.3360 |
| (0.425, 0.321, −0.095) | 1.8764 | 1.8729 | 5.3188 | 5.3182 |
| (0.451, 0.193, −0.176) | 1.8556 | 1.8489 | 5.4258 | 5.4245 |
| (0.414, 0.261, −0.464) | 1.8786 | 1.8796 | 5.2788 | 5.2790 |
| (0.43, 0.222, −0.474) | 1.8741 | 1.8674 | 5.3376 | 5.3356 |
| (0.425, 0.321, 0.405) | 1.8764 | 1.8727 | 5.3188 | 5.3179 |
| (0.451, 0.193, 0.324) | 1.8555 | 1.8489 | 5.4258 | 5.4245 |
| (0.414, −0.489, 0.035) | 1.8788 | 1.8796 | 5.2804 | 5.2805 |
| (0.43, 0.472, 0.026) | 1.8742 | 1.8690 | 5.3393 | 5.3387 |
| (0.425, −0.429, −0.095) | 1.8765 | 1.8732 | 5.3195 | 5.3191 |
| (0.451, 0.443, −0.176) | 1.8555 | 1.8493 | 5.4271 | 5.4260 |

Over all the bands, weighted by how near each level is to its edge, the root mean square miss is 4.2 meV. The series overshoots the calculated edges by 5 meV at most.

### Valleys and band edges

A valley is a minimum of a band's distance from the gap. Minima with a barrier of under 15 meV between them count as one valley, which is placed at a point of symmetry if it holds one, and its depth is that of its lowest point. These lie within 0.3 eV of their edge. Copies are those that symmetry makes, less any that are joined in that way, and more copies or bands hold more carriers at the same energy.

| Carriers | k | Depth (eV) | Copies | Bands |
| --- | --- | --- | --- | --- |
| holes | (−0.398, 0, 0) | 0.000 | 2 | 1 |
| electrons | (0, 0, 0) | 0.000 | 1 | 1 |
| electrons | (0, 0, 0.5) | 0.047 | 1 | 1 |

The highest valence band is 0.46 eV wide among the calculated points, and the lowest conduction band 0.91 eV.

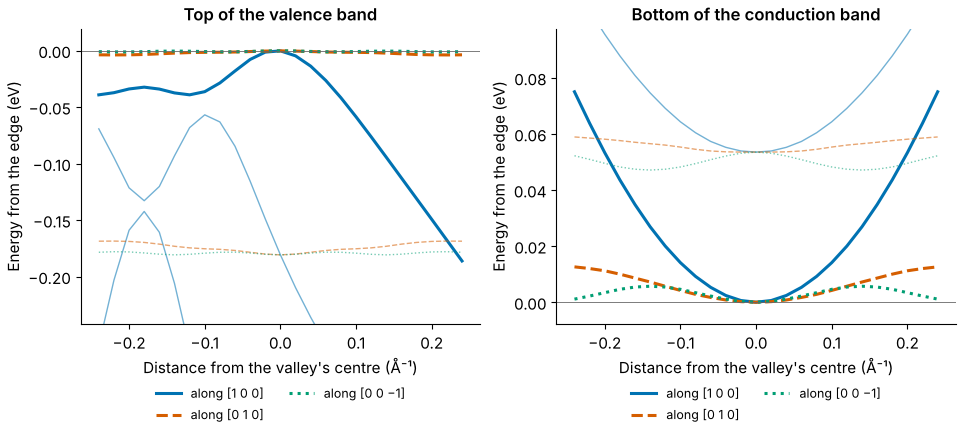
The interpolated bands of KRb3Ca6Au2F18 (S5) near each edge, in r²SCAN, along the three principal axes of that side's conductivity. Thick lines are the band at the edge, and thin ones any of the next three that come into view. The two panels have their own scales.

The band at the holes' edge, in eV from that edge, through k = (−0.398, 0, 0):

| Distance (Å⁻¹) | Along [1 0 0] | Along [0 1 0] | Along [0 0 −1] |
| --- | --- | --- | --- |
| −0.24 | −0.0392 | −0.0038 | −0.0010 |
| −0.22 | −0.0373 | −0.0039 | −0.0012 |
| −0.20 | −0.0340 | −0.0038 | −0.0012 |
| −0.18 | −0.0324 | −0.0035 | −0.0010 |
| −0.16 | −0.0341 | −0.0029 | −0.0006 |
| −0.14 | −0.0375 | −0.0023 | −0.0005 |
| −0.12 | −0.0392 | −0.0018 | −0.0006 |
| −0.10 | −0.0364 | −0.0016 | −0.0009 |
| −0.08 | −0.0287 | −0.0015 | −0.0011 |
| −0.06 | −0.0181 | −0.0013 | −0.0011 |
| −0.04 | −0.0079 | −0.0009 | −0.0008 |
| −0.02 | −0.0014 | −0.0005 | −0.0004 |
| 0.00 | −0.0003 | −0.0003 | −0.0003 |
| 0.02 | −0.0047 | −0.0005 | −0.0004 |
| 0.04 | −0.0138 | −0.0009 | −0.0008 |
| 0.06 | −0.0265 | −0.0013 | −0.0011 |
| 0.08 | −0.0418 | −0.0015 | −0.0011 |
| 0.10 | −0.0587 | −0.0016 | −0.0009 |
| 0.12 | −0.0764 | −0.0018 | −0.0006 |
| 0.14 | −0.0945 | −0.0023 | −0.0005 |
| 0.16 | −0.1128 | −0.0029 | −0.0006 |
| 0.18 | −0.1311 | −0.0035 | −0.0010 |
| 0.20 | −0.1494 | −0.0038 | −0.0012 |
| 0.22 | −0.1678 | −0.0039 | −0.0012 |
| 0.24 | −0.1862 | −0.0038 | −0.0010 |

Its rise is its mean move away from the gap at ±0.04 Å⁻¹, and a parabola has m/mₑ = 3.81 eV Å² × k² over that rise. These masses are the fitted series' at this one point, and the next section's average over all the warm carriers. A rise that is smaller than the fit's miss of 4.2 meV gives only a rough one.

| Along | Rise (meV) | Mass (mₑ) |
| --- | --- | --- |
| [1 0 0] | 10.55 | 0.58 |
| [0 1 0] | 0.60 | 10 |
| [0 0 −1] | 0.50 | 12 |

The band at the electrons' edge, in eV from that edge, through k = (0, 0, 0):

| Distance (Å⁻¹) | Along [1 0 0] | Along [0 1 0] | Along [0 0 −1] |
| --- | --- | --- | --- |
| −0.24 | 0.0750 | 0.0126 | 0.0011 |
| −0.22 | 0.0638 | 0.0120 | 0.0022 |
| −0.20 | 0.0533 | 0.0112 | 0.0034 |
| −0.18 | 0.0436 | 0.0100 | 0.0046 |
| −0.16 | 0.0348 | 0.0086 | 0.0054 |
| −0.14 | 0.0269 | 0.0072 | 0.0057 |
| −0.12 | 0.0200 | 0.0057 | 0.0054 |
| −0.10 | 0.0141 | 0.0042 | 0.0046 |
| −0.08 | 0.0092 | 0.0028 | 0.0034 |
| −0.06 | 0.0053 | 0.0017 | 0.0022 |
| −0.04 | 0.0024 | 0.0008 | 0.0011 |
| −0.02 | 0.0006 | 0.0002 | 0.0003 |
| 0.00 | 0.0000 | 0.0000 | 0.0000 |
| 0.02 | 0.0006 | 0.0002 | 0.0003 |
| 0.04 | 0.0024 | 0.0008 | 0.0011 |
| 0.06 | 0.0053 | 0.0017 | 0.0022 |
| 0.08 | 0.0092 | 0.0028 | 0.0034 |
| 0.10 | 0.0141 | 0.0042 | 0.0046 |
| 0.12 | 0.0200 | 0.0057 | 0.0054 |
| 0.14 | 0.0269 | 0.0072 | 0.0057 |
| 0.16 | 0.0348 | 0.0086 | 0.0054 |
| 0.18 | 0.0436 | 0.0100 | 0.0046 |
| 0.20 | 0.0533 | 0.0112 | 0.0034 |
| 0.22 | 0.0638 | 0.0120 | 0.0022 |
| 0.24 | 0.0750 | 0.0126 | 0.0011 |

Its rises and masses are found in the same way. A rise that is smaller than the fit's miss gives only a rough mass.

| Along | Rise (meV) | Mass (mₑ) |
| --- | --- | --- |
| [1 0 0] | 2.40 | 2.5 |
| [0 1 0] | 0.80 | 7.6 |
| [0 0 −1] | 1.10 | 5.5 |

### Effective masses

The mass that counts for conduction averages over every valley and band that the carriers occupy. With one time τ between collisions, σ = ne²τ/m, so the calculated σ/τ and n give the tensor 1/m without any knowledge of τ.

For holes at 300 K, BoltzTraP2 returned these densities and conductivities, with σ/τ in 10¹⁶ S/(m s):

| Fermi level into the band (eV) | Holes per cm³ | xx | xy | xz | yy | yz | zz |
| --- | --- | --- | --- | --- | --- | --- | --- |
| −0.260 | 1.36×10¹⁶ | 0.0001 | 0.0000 | 0.0000 | 0.0395 | 0.0000 | 0.0001 |
| −0.240 | 2.95×10¹⁶ | 0.0003 | 0.0000 | 0.0000 | 0.0856 | 0.0000 | 0.0002 |
| −0.220 | 6.40×10¹⁶ | 0.0006 | 0.0000 | 0.0000 | 0.1856 | 0.0000 | 0.0003 |
| −0.200 | 1.39×10¹⁷ | 0.0012 | 0.0000 | 0.0000 | 0.4022 | 0.0000 | 0.0007 |
| −0.180 | 3.01×10¹⁷ | 0.0026 | 0.0000 | 0.0001 | 0.8715 | 0.0000 | 0.0016 |
| −0.160 | 6.51×10¹⁷ | 0.0057 | 0.0000 | 0.0002 | 1.8876 | 0.0000 | 0.0035 |
| −0.140 | 1.41×10¹⁸ | 0.0123 | 0.0000 | 0.0005 | 4.0847 | 0.0000 | 0.0076 |
| −0.120 | 3.05×10¹⁸ | 0.0265 | 0.0000 | 0.0011 | 8.8221 | 0.0000 | 0.0165 |
| −0.100 | 6.56×10¹⁸ | 0.0571 | 0.0000 | 0.0023 | 18.9745 | 0.0000 | 0.0355 |
| −0.080 | 1.40×10¹⁹ | 0.1217 | 0.0000 | 0.0050 | 40.4517 | 0.0000 | 0.0764 |
| −0.060 | 2.96×10¹⁹ | 0.2547 | 0.0000 | 0.0108 | 84.6876 | 0.0000 | 0.1630 |
| −0.040 | 6.06×10¹⁹ | 0.5150 | 0.0000 | 0.0229 | 171.1480 | 0.0000 | 0.3421 |

Between those rows, the 1.0×10¹⁷ holes per cm³ of a net doping of 10¹⁷ have this σ/τ, in the same unit:

```
    0.0009     0.0000     0.0000
    0.0000     0.2899     0.0000
    0.0000     0.0000     0.0005
```

Dividing by ne²/mₑ = 0.2818, also in that unit, gives 1/m in 1/mₑ:

```
    0.003     0.000     0.000
    0.000     1.029     0.000
    0.000     0.000     0.002
```

Its principal masses are 0.97 along [−1 0 0], over 30 along [0 −1 0] and over 30 along [0 0 −1]. The conductivity mass of grains side by side is their harmonic mean, 2.90 mₑ. The Fermi level lies 0.208 eV from the edge, inside the gap, where one parabolic band of free electrons would hold 7.90×10¹⁵ per cm³. The density-of-states mass is therefore (1.00×10¹⁷/7.90×10¹⁵)^(2/3) = 5.43 mₑ.

With four different tenths of the k-points left out of the fit, though never the two at the edges, the conductivity mass is 3.011, 2.883, 2.951 and 2.896. Its largest change, 0.11 mₑ, is taken as the error from the sampling.

For electrons at 300 K, BoltzTraP2 returned these densities and conductivities, with σ/τ in 10¹⁶ S/(m s):

| Fermi level into the band (eV) | Electrons per cm³ | xx | xy | xz | yy | yz | zz |
| --- | --- | --- | --- | --- | --- | --- | --- |
| −0.260 | 1.06×10¹⁶ | 0.0003 | 0.0000 | 0.0000 | 0.0097 | 0.0000 | 0.0002 |
| −0.240 | 2.31×10¹⁶ | 0.0007 | 0.0000 | 0.0000 | 0.0210 | 0.0000 | 0.0005 |
| −0.220 | 5.00×10¹⁶ | 0.0016 | 0.0000 | 0.0000 | 0.0456 | 0.0000 | 0.0011 |
| −0.200 | 1.08×10¹⁷ | 0.0035 | 0.0000 | −0.0001 | 0.0988 | 0.0000 | 0.0023 |
| −0.180 | 2.35×10¹⁷ | 0.0076 | 0.0000 | −0.0001 | 0.2142 | 0.0000 | 0.0050 |
| −0.160 | 5.09×10¹⁷ | 0.0164 | 0.0000 | −0.0003 | 0.4640 | 0.0000 | 0.0108 |
| −0.140 | 1.10×10¹⁸ | 0.0354 | 0.0000 | −0.0006 | 1.0046 | 0.0000 | 0.0233 |
| −0.120 | 2.38×10¹⁸ | 0.0763 | 0.0000 | −0.0012 | 2.1721 | 0.0000 | 0.0502 |
| −0.100 | 5.14×10¹⁸ | 0.1636 | 0.0000 | −0.0027 | 4.6834 | 0.0000 | 0.1076 |
| −0.080 | 1.10×10¹⁹ | 0.3463 | 0.0000 | −0.0057 | 10.0366 | 0.0000 | 0.2281 |
| −0.060 | 2.34×10¹⁹ | 0.7140 | 0.0000 | −0.0117 | 21.2387 | 0.0000 | 0.4716 |
| −0.040 | 4.84×10¹⁹ | 1.3976 | 0.0000 | −0.0231 | 43.8269 | 0.0000 | 0.9287 |
| −0.020 | 9.59×10¹⁹ | 2.4915 | 0.0000 | −0.0417 | 86.3671 | 0.0000 | 1.6790 |

Between those rows, the 1.0×10¹⁷ electrons per cm³ of a net doping of 10¹⁷ have this σ/τ, in the same unit:

```
    0.003218     0.000000    -0.000052
    0.000000     0.091142     0.000000
   -0.000052     0.000000     0.002115
```

Dividing by ne²/mₑ = 0.2818, also in that unit, gives 1/m in 1/mₑ:

```
    0.01142     0.00000    -0.00019
    0.00000     0.32343     0.00000
   -0.00019     0.00000     0.00751
```

Its principal masses are 3.1 along [−1 0 0], over 30 along [0 −1 0] and over 30 along [0 0 −1]. The conductivity mass of grains side by side is their harmonic mean, 8.76 mₑ. The Fermi level lies 0.202 eV from the edge, inside the gap, where one parabolic band of free electrons would hold 1.01×10¹⁶ per cm³. The density-of-states mass is therefore (1.00×10¹⁷/1.01×10¹⁶)^(2/3) = 4.61 mₑ.

With four different tenths of the k-points left out of the fit, though never the two at the edges, the conductivity mass is 8.779, 8.740, 8.758 and 8.765. Its largest change, 0.022 mₑ, is taken as the error from the sampling. BoltzTraP2's four fits and sums, for both carriers, took 12 s on 4 CPUs (AMD EPYC).

Hotter carriers reach further from the edge, where a band is no longer a parabola and other valleys begin:

| Carriers | T (K) | Lightest | Middle | Heaviest | Conductivity mass | Density-of-states mass |
| --- | --- | --- | --- | --- | --- | --- |
| holes | 300 | 0.972 | over 30 | over 30 | 2.90 | 5.43 |
| holes | 600 | 1.05 | over 30 | over 30 | 3.14 | 3.89 |
| holes | 900 | 1.09 | over 30 | over 30 | 3.27 | 3.17 |
| electrons | 300 | 3.09 | over 30 | over 30 | 8.76 | 4.61 |
| electrons | 600 | 3.36 | over 30 | over 30 | 9.80 | 3.74 |
| electrons | 900 | 3.49 | over 30 | over 30 | 10.3 | 3.20 |

### The undoped crystal

A band holds carriers as N = 2(m kT/2πħ²)^(3/2) levels at its edge would, with m the density-of-states mass above. Heat then excites nᵢ = √(N_c N_v) exp(−E_g/2kT) of each kind. The gap is 2.793 + 3.442 = 6.235 eV, with the correction from the dielectric-dependent hybrid of r²SCAN, and is kept at its value for atoms at rest. Hybrids differ in how much exact exchange they mix in, and so in the gap. In the calculation of this polymorph's optics, HSE06 widens it by 3.809 − 2.659 = 1.150 eV. That would multiply nᵢ at 300 K by exp((3.442 − 1.150) eV/2kT), which is about 1.8×10¹⁹, and shows how uncertain nᵢ is.

| T (K) | N_c (per cm³) | N_v (per cm³) | E_g/2kT | nᵢ (per cm³) | Fermi level above the valence top (eV) |
| --- | --- | --- | --- | --- | --- |
| 300 | 2.48×10²⁰ | 3.18×10²⁰ | 120.60 | 1.18×10⁻³² | 3.121 |
| 600 | 5.14×10²⁰ | 5.45×10²⁰ | 60.30 | 3.43×10⁻⁶ | 3.119 |
| 900 | 7.45×10²⁰ | 7.35×10²⁰ | 40.20 | 2570 | 3.117 |

### Limits

A mass's error bar is its largest change when a tenth of the k-points is left out of the fit. That covers the sampling alone, and not the functional or the model. Along [0 −1 0] and [0 0 −1] the holes' mass is over 3, so their motion that way would be by hopping, and band transport's values along it aren't to be believed. Spin–orbit coupling is left out of S5, though heavy elements make up much of a band edge in the run that relaxed the cell, so that side's mass is uncertain. No Boltzmann mobility is given for holes. It would need the static permittivity and the elastic constants of this cell from DFT. No Boltzmann mobility is given for electrons. The electrons' conductivity mass is over 3 electron masses, so they would go only about an atomic spacing between collisions, and band transport doesn't describe them. Whether the crystal can be doped is a question for its defects.

## Thermoelectric transport in KRb3Ca6Au2F18 (S5)

The bands are VASP's, in r²SCAN, with a Hubbard U where the polymorph has one.

The values are those of state S5, which stands for the polymorph. The bands, and any rates of scattering, are those of the calculation of the carriers.

### From the bands alone

The Seebeck coefficient S is the mean entropy that a carrier takes with it, over its charge. It depends on how the time between collisions changes with energy, and not on its size, so with few carriers, all of one kind, the bands nearly settle it. Rigid bands are filled to each doping. Two simple models show how much it hangs on the scattering: one time for all carriers, and a rate in proportion to the density of states, as sound waves give. σ/τ is the conductivity for each second of that one time. A mean S is tr(σS)/tr σ, in which each direction counts by its conductivity, so off-diagonal terms can put it outside the three entries shown. The second model's rate can turn the sign of S, which is that model's doing and no prediction. Where heat excites about as many carriers as the doping gives, electrons and holes cancel in S, which then hangs on the gap and on the ratio of their times.

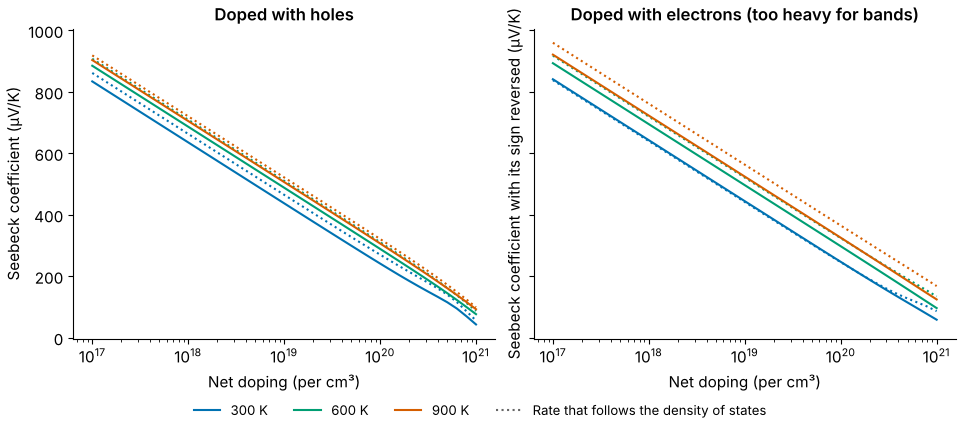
The Seebeck coefficient of KRb3Ca6Au2F18 (S5) from its bands alone, for grains side by side. Solid lines give every carrier the same time between collisions, and dotted ones a rate of scattering in proportion to the density of states. Where the carriers are too heavy for bands, the values are only formal.

With holes, BoltzTraP2's sums give the following, with S in μV/K:

| T (K) | Net doping per cm³ | Fermi level into the band (eV) | S xx | S yy | S zz | Mean S | Mean S in the second model | σ/τ (S/(m s)) |
| --- | --- | --- | --- | --- | --- | --- | --- | --- |
| 300 | 10¹⁷ | −0.208 | +828 | +834 | +901 | +834 | +862 | 9.71×10¹⁴ |
| 300 | 3×10¹⁷ | −0.180 | +733 | +739 | +806 | +739 | +767 | 2.91×10¹⁵ |
| 300 | 10¹⁸ | −0.149 | +629 | +636 | +702 | +636 | +663 | 9.71×10¹⁵ |
| 300 | 3×10¹⁸ | −0.120 | +534 | +541 | +607 | +541 | +569 | 2.91×10¹⁶ |
| 300 | 10¹⁹ | −0.089 | +431 | +437 | +503 | +437 | +465 | 9.67×10¹⁶ |
| 300 | 3×10¹⁹ | −0.060 | +336 | +343 | +408 | +343 | +371 | 2.88×10¹⁷ |
| 300 | 10²⁰ | −0.025 | +233 | +241 | +299 | +241 | +270 | 9.30×10¹⁷ |
| 300 | 3×10²⁰ | +0.014 | +137 | +154 | +183 | +154 | +183 | 2.63×10¹⁸ |
| 300 | 10²¹ | +0.106 | −31 | +44 | −44 | +43 | +56 | 9.10×10¹⁸ |
| 600 | 10¹⁷ | −0.445 | +850 | +885 | +870 | +885 | +908 | 8.99×10¹⁴ |
| 600 | 3×10¹⁷ | −0.388 | +755 | +791 | +776 | +790 | +813 | 2.70×10¹⁵ |
| 600 | 10¹⁸ | −0.326 | +652 | +687 | +672 | +687 | +709 | 8.99×10¹⁵ |
| 600 | 3×10¹⁸ | −0.269 | +557 | +592 | +577 | +592 | +615 | 2.70×10¹⁶ |
| 600 | 10¹⁹ | −0.206 | +453 | +488 | +473 | +488 | +511 | 8.98×10¹⁶ |
| 600 | 3×10¹⁹ | −0.148 | +357 | +394 | +377 | +393 | +416 | 2.69×10¹⁷ |
| 600 | 10²⁰ | −0.082 | +251 | +289 | +268 | +289 | +311 | 8.92×10¹⁷ |
| 600 | 3×10²⁰ | −0.013 | +148 | +193 | +158 | +192 | +212 | 2.65×10¹⁸ |
| 600 | 10²¹ | +0.109 | +22 | +77 | +4 | +77 | +87 | 8.59×10¹⁸ |
| 900 | 10¹⁷ | −0.690 | +861 | +904 | +866 | +904 | +919 | 8.61×10¹⁴ |
| 900 | 3×10¹⁷ | −0.605 | +766 | +809 | +771 | +809 | +824 | 2.58×10¹⁵ |
| 900 | 10¹⁸ | −0.512 | +662 | +705 | +667 | +705 | +720 | 8.61×10¹⁵ |
| 900 | 3×10¹⁸ | −0.426 | +567 | +611 | +573 | +611 | +626 | 2.58×10¹⁶ |
| 900 | 10¹⁹ | −0.333 | +464 | +507 | +469 | +507 | +522 | 8.61×10¹⁶ |
| 900 | 3×10¹⁹ | −0.246 | +368 | +412 | +373 | +412 | +427 | 2.58×10¹⁷ |
| 900 | 10²⁰ | −0.148 | +262 | +307 | +266 | +307 | +321 | 8.57×10¹⁷ |
| 900 | 3×10²⁰ | −0.049 | +161 | +209 | +160 | +209 | +222 | 2.54×10¹⁸ |
| 900 | 10²¹ | +0.105 | +38 | +93 | +22 | +93 | +99 | 7.98×10¹⁸ |

With four different tenths of the k-points left out of the fit, the mean S at 300 K and 10¹⁹ holes per cm³ is +440.4, +437.4, +439.3 and +437.4.

With electrons, which are too heavy for band transport, so that these are formal values, BoltzTraP2's sums give the following, with S in μV/K:

| T (K) | Net doping per cm³ | Fermi level into the band (eV) | S xx | S yy | S zz | Mean S | Mean S in the second model | σ/τ (S/(m s)) |
| --- | --- | --- | --- | --- | --- | --- | --- | --- |
| 300 | 10¹⁷ | −0.202 | −750 | −846 | −761 | −841 | −838 | 3.22×10¹⁴ |
| 300 | 3×10¹⁷ | −0.174 | −656 | −752 | −666 | −747 | −744 | 9.65×10¹⁴ |
| 300 | 10¹⁸ | −0.143 | −552 | −648 | −562 | −643 | −640 | 3.22×10¹⁵ |
| 300 | 3×10¹⁸ | −0.114 | −457 | −553 | −468 | −548 | −545 | 9.64×10¹⁵ |
| 300 | 10¹⁹ | −0.083 | −353 | −449 | −364 | −444 | −442 | 3.21×10¹⁶ |
| 300 | 3×10¹⁹ | −0.053 | −258 | −355 | −269 | −350 | −348 | 9.58×10¹⁶ |
| 300 | 10²⁰ | −0.019 | −152 | −251 | −166 | −247 | −246 | 3.14×10¹⁷ |
| 300 | 3×10²⁰ | +0.020 | −55 | −158 | −72 | −155 | −160 | 9.06×10¹⁷ |
| 300 | 10²¹ | +0.095 | +42 | −60 | +62 | −59 | −87 | 2.69×10¹⁸ |
| 600 | 10¹⁷ | −0.442 | −799 | −896 | −803 | −893 | −918 | 2.87×10¹⁴ |
| 600 | 3×10¹⁷ | −0.385 | −704 | −801 | −708 | −799 | −823 | 8.62×10¹⁴ |
| 600 | 10¹⁸ | −0.323 | −600 | −698 | −605 | −695 | −720 | 2.87×10¹⁵ |
| 600 | 3×10¹⁸ | −0.266 | −506 | −603 | −510 | −600 | −625 | 8.62×10¹⁵ |
| 600 | 10¹⁹ | −0.203 | −402 | −499 | −406 | −497 | −521 | 2.87×10¹⁶ |
| 600 | 3×10¹⁹ | −0.145 | −306 | −404 | −311 | −402 | −427 | 8.60×10¹⁶ |
| 600 | 10²⁰ | −0.080 | −201 | −300 | −205 | −298 | −324 | 2.84×10¹⁷ |
| 600 | 3×10²⁰ | −0.012 | −101 | −204 | −102 | −202 | −232 | 8.35×10¹⁷ |
| 600 | 10²¹ | +0.095 | +16 | −98 | +40 | −96 | −134 | 2.60×10¹⁸ |
| 900 | 10¹⁷ | −0.691 | −826 | −923 | −821 | −921 | −960 | 2.74×10¹⁴ |
| 900 | 3×10¹⁷ | −0.606 | −732 | −828 | −726 | −827 | −865 | 8.21×10¹⁴ |
| 900 | 10¹⁸ | −0.513 | −628 | −725 | −622 | −723 | −762 | 2.74×10¹⁵ |
| 900 | 3×10¹⁸ | −0.428 | −533 | −630 | −528 | −628 | −667 | 8.21×10¹⁵ |
| 900 | 10¹⁹ | −0.334 | −429 | −526 | −424 | −524 | −563 | 2.74×10¹⁶ |
| 900 | 3×10¹⁹ | −0.247 | −334 | −431 | −328 | −430 | −469 | 8.20×10¹⁶ |
| 900 | 10²⁰ | −0.150 | −229 | −327 | −222 | −326 | −365 | 2.72×10¹⁷ |
| 900 | 3×10²⁰ | −0.053 | −131 | −231 | −119 | −230 | −271 | 8.05×10¹⁷ |
| 900 | 10²¹ | +0.089 | −25 | −125 | +21 | −125 | −168 | 2.59×10¹⁸ |

With four different tenths of the k-points left out of the fit, the mean S at 300 K and 10¹⁹ electrons per cm³ is −444.7, −443.9, −444.4 and −444.5.

### Limits

The error bar on a Seebeck coefficient from the bands alone is its largest change when a tenth of the k-points is left out of the fit. That covers the sampling alone, and not the functional or the model. Along [0 −1 0] and [0 0 −1] the holes' mass is over 3, so their motion that way would be by hopping, and band transport's values along it aren't to be believed. Spin–orbit coupling is left out of S5, though heavy elements make up much of a band edge in the run that relaxed the cell, so that side's mass is uncertain. No power factor is given for holes. It would need the static permittivity and the elastic constants of this cell from DFT. No power factor is given for electrons. The electrons' conductivity mass is over 3 electron masses, so they would go only about an atomic spacing between collisions, and band transport doesn't describe them. The electrons are so heavy that they may hop, and the Seebeck coefficient of a band then doesn't apply. The bands are taken as rigid, and as they are at 0 K. Whether the crystal can be doped so far, or survives these temperatures, isn't decided here.
